# Simulated properties of K2Tl2Ag2Sn9Au3Cl27, polymorph S6 (part 1 of 4)

The nominal charges in K2Tl2Ag2Sn9Au3Cl27 are K +1, Tl +1, Ag +1, Sn +2, Au +1 and Cl -1. A structure search gave the polymorphs and their orderings their names. “The learned potential” is the interatomic potential of that search. PET-MAD and PET-OMat are open learned potentials, and are named wherever they're used. These logs supplement a report on the compound, whose other calculations supply the inputs that aren't derived here.

S6, an ordered state, as relaxed in r²SCAN+rVV10 with no U, in fractional coordinates:
P1; a 10.208, b 10.571, c 12.808, α 106.2, β 91.7, γ 100.2
K 0.164 0.665 0.386
K 0.417 0.047 0.711
Tl 0.507 0.782 0.981
Tl 0.720 0.903 0.365
Ag 0.077 0.103 0.331
Ag 0.409 0.172 0.108
Sn 0.804 0.115 0.028
Sn 0.901 0.382 0.497
Sn 0.008 0.893 0.720
Sn 0.597 0.690 0.593
Sn 0.753 0.403 0.868
Sn 0.782 0.506 0.197
Sn 0.159 0.431 0.010
Sn 0.093 0.843 0.060
Sn 0.447 0.274 0.492
Au 0.902 0.372 0.031
Au 0.667 0.448 0.550
Au 0.838 0.668 0.667
Cl 0.565 0.082 0.938
Cl 0.810 0.882 0.922
Cl 0.708 0.042 0.179
Cl 0.590 0.364 0.243
Cl 0.964 0.347 0.310
Cl 0.951 0.166 0.506
Cl 0.113 0.525 0.572
Cl 0.142 0.921 0.571
Cl 0.197 0.911 0.850
Cl 0.477 0.663 0.421
Cl 0.679 0.926 0.618
Cl 0.422 0.728 0.710
Cl 0.300 0.272 0.631
Cl 0.688 0.241 0.690
Cl 0.574 0.514 0.841
Cl 0.658 0.663 0.147
Cl 0.925 0.550 0.802
Cl 0.839 0.644 0.389
Cl 0.987 0.122 0.788
Cl 0.319 0.282 0.968
Cl 0.289 0.588 0.169
Cl 0.241 0.559 0.889
Cl 0.331 0.946 0.144
Cl 0.027 0.846 0.258
Cl 0.066 0.088 0.108
Cl 0.449 0.036 0.438
Cl 0.292 0.278 0.345
K has 7 or 8 Cl at 3.06–3.49 Å; Tl has 8 Cl at 3.11–3.55 Å; Ag has 4 Cl at 2.55–2.81 Å; Sn has 3 or 4 Cl at 2.37–2.92 Å; Au has 1 to 9 Cl at 2.62–4.37 Å (uncounted ones from 3.47); Sn–Au contacts of 2.58–2.59 Å.
By those neighbours, the K polyhedra share corners with one another and form isolated groups; the Tl polyhedra share edges with one another and form isolated groups; no two Ag share an anion; the Sn polyhedra share corners with one another and form isolated groups; the Au polyhedra share corners with one another and form isolated groups. All the bonds between cations and anions together form a three-dimensional network.

A calculation below may use another cell or other axes, or relax the structure again.

## Charges and bonding of K2Tl2Ag2Sn9Au3Cl27 in polymorph S6

It is one ordered structure, in space group P1.

Bader's analysis divides space at the surfaces across which the electron density has no gradient, so that each nucleus has a basin. The basins were found in the density of all electrons, rebuilt from the projector-augmented waves, with the weights of Yu and Trinkle in critic2. The smooth valence density was then added up in them, since a grid can't resolve the cusps at the nuclei.

The cell has 45 atoms, and these vectors in Å, which fix the axes x, y and z and all fractional coordinates: a₁ = (10.2082, -0.0049, -0.0049); a₂ = (-1.8719, 10.4038, 0.0182); a₃ = (-0.3850, -3.7118, 12.2527). The density is that of r²SCAN+rVV10 in VASP at 600 eV, on a 2×2×2 mesh of k-points, and is tabulated on a grid of 150×160×192 points.

```
       N       E                     dE             d eps       ncg     rms          rms(c)
DAV:   1    -0.732251250375E+03   -0.73225E+03   -0.10311E+01  7560   0.235E+01    0.706E+00
DAV:   2    -0.732247571144E+03    0.36792E-02   -0.17403E+00  8504   0.126E+01    0.421E+00
DAV:   3    -0.732233801253E+03    0.13770E-01   -0.34546E-01  6984   0.726E+00    0.190E+00
DAV:   4    -0.732287132807E+03   -0.53332E-01   -0.54429E-01  8576   0.236E+00    0.125E+00
DAV:   5    -0.732272599821E+03    0.14533E-01   -0.54895E-02  8000   0.235E+00    0.866E-01
DAV:   6    -0.732270065081E+03    0.25347E-02   -0.35171E-02  8528   0.117E+00    0.260E-01
DAV:   7    -0.732270979561E+03   -0.91448E-03   -0.13212E-02  8440   0.696E-01    0.166E-01
DAV:   8    -0.732270732502E+03    0.24706E-03   -0.16717E-03  6968   0.343E-01    0.107E-01
DAV:   9    -0.732270729298E+03    0.32041E-05   -0.30058E-04  6280   0.961E-02    0.716E-02
DAV:  10    -0.732270561005E+03    0.16829E-03   -0.21434E-04  4360   0.229E-01    0.160E-02
DAV:  11    -0.732270620128E+03   -0.59123E-04   -0.60222E-04  5960   0.691E-02    0.416E-02
DAV:  12    -0.732270610849E+03    0.92785E-05   -0.24470E-05  3576   0.703E-02
   1 F= -.73227061E+03 E0= -.73227061E+03  d E =-.181809E-18
```

This is critic2's table, with the atoms in order of atomic number. Volumes are in bohr³, each of 0.14818 Å³. The last column has the valence electrons in each basin, and the columns cp, ncp and mult, which label the sites, aren't used. Nor are Pop and Lap, the sums of the whole density and its Laplacian, which the cusps spoil.

```
* Integrated atomic properties
# Integrable properties 1 to 4
# Id   cp   ncp   Name  Z   mult     Volume            Pop             Lap          electrons
  1    1    1      Cl   17  --   2.10326534E+02  1.79403411E+01  3.34125444E+00  7.68061074E+00
  2    2    2      Cl   17  --   2.08167734E+02  1.75947863E+01 -3.41951776E-01  7.63439038E+00
  3    3    3      Cl   17  --   2.19785593E+02  1.73018514E+01 -8.35853947E-01  7.63895705E+00
  4    4    4      Cl   17  --   2.11470172E+02  1.71131676E+01 -4.85148627E-02  7.60179451E+00
  5    5    5      Cl   17  --   2.02453749E+02  1.70931130E+01  6.33561133E-01  7.64250767E+00
  6    6    6      Cl   17  --   2.11804571E+02  1.71955172E+01  2.65847334E+00  7.57413501E+00
  7    7    7      Cl   17  --   2.30714200E+02  1.88380083E+01  1.57996566E+00  7.60089026E+00
  8    8    8      Cl   17  --   2.33648256E+02  1.71491193E+01 -1.42664779E+00  7.65193812E+00
  9    9    9      Cl   17  --   2.15357983E+02  1.72826371E+01  2.81500567E-01  7.63818749E+00
  10   10   10     Cl   17  --   2.31305962E+02  1.74912394E+01  5.65060863E-01  7.61133914E+00
  11   11   11     Cl   17  --   2.06283272E+02  1.78756991E+01  1.77442334E-01  7.61237898E+00
  12   12   12     Cl   17  --   2.26929247E+02  1.71608534E+01  1.00624319E+00  7.59397449E+00
  13   13   13     Cl   17  --   2.40385868E+02  1.75819194E+01 -3.38557833E-01  7.58961799E+00
  14   14   14     Cl   17  --   2.03544774E+02  1.71934497E+01  1.54814278E+00  7.62240168E+00
  15   15   15     Cl   17  --   2.17298082E+02  1.74790274E+01  5.71187617E-02  7.59925465E+00
  16   16   16     Cl   17  --   2.31632529E+02  1.77589887E+01  8.44877590E-01  7.63734385E+00
  17   17   17     Cl   17  --   2.03504782E+02  1.78612497E+01  2.85289463E-01  7.57537628E+00
  18   18   18     Cl   17  --   1.94763583E+02  1.80725683E+01 -2.03471587E+00  7.64672534E+00
  19   19   19     Cl   17  --   2.32325925E+02  1.75627037E+01 -2.70904883E-01  7.59910845E+00
  20   20   20     Cl   17  --   2.28438008E+02  1.82089649E+01  2.87311677E+00  7.58479340E+00
  21   21   21     Cl   17  --   2.48922235E+02  1.73691674E+01  3.90181362E-01  7.63789583E+00
  22   22   22     Cl   17  --   2.22030727E+02  1.73556312E+01  1.82576470E+00  7.59439407E+00
  23   23   23     Cl   17  --   2.04215688E+02  1.71516951E+01  9.56294706E-02  7.61220199E+00
  24   24   24     Cl   17  --   2.17386977E+02  1.73934625E+01 -3.86120399E-01  7.66825121E+00
  25   25   25     Cl   17  --   1.89647534E+02  1.87304006E+01  1.55995125E+00  7.64618666E+00
  26   26   26     Cl   17  --   2.47415099E+02  1.74805245E+01  4.55334095E-02  7.62470152E+00
  27   27   27     Cl   17  --   2.08500720E+02  1.72932524E+01 -4.19386963E-02  7.57163340E+00
  28   28   28     K    19  --   1.51967902E+02  1.75923790E+01  2.25815224E-01  8.12409046E+00
  29   29   29     K    19  --   1.46560002E+02  1.74049525E+01  2.22679548E-01  8.12457933E+00
  30   30   30     Ag   47  --   1.48063213E+02  4.45503529E+01 -3.82163551E-01  1.83901135E+01
  31   31   31     Ag   47  --   1.48258509E+02  4.46055585E+01  5.32717548E-01  1.83680623E+01
  32   32   32     Sn   50  --   1.34952883E+02  4.66847107E+01 -1.00552337E-01  1.25613977E+01
  33   33   33     Sn   50  --   1.40493699E+02  4.73489734E+01 -5.41000257E+00  1.25395050E+01
  34   34   34     Sn   50  --   1.32631037E+02  4.74184222E+01  1.79401447E-01  1.24764821E+01
  35   35   35     Sn   50  --   1.19376126E+02  4.66602823E+01  1.70862911E-01  1.24022253E+01
  36   36   36     Sn   50  --   1.56547303E+02  4.70263574E+01  2.52096787E-01  1.25907066E+01
  37   37   37     Sn   50  --   1.45998704E+02  4.75481082E+01 -6.28893359E-01  1.25842161E+01
  38   38   38     Sn   50  --   1.47283587E+02  5.88382424E+01 -3.39460932E+00  1.25177479E+01
  39   39   39     Sn   50  --   1.85081651E+02  4.71994760E+01  1.30101869E+00  1.27052248E+01
  40   40   40     Sn   50  --   1.39144357E+02  4.69613871E+01 -6.82469838E-01  1.24751060E+01
  41   41   41     Au   79  --   2.10629059E+02  7.56062293E+01 -2.27220426E+00  1.95415764E+01
  42   42   42     Au   79  --   1.87643408E+02  7.69661378E+01 -1.27496088E+00  1.93376807E+01
  43   43   43     Au   79  --   1.73018700E+02  8.03471267E+01  1.59656406E+00  1.91405312E+01
  44   44   44     Tl   81  --   2.02672687E+02  8.04579514E+01 -4.32809834E+00  1.42153647E+01
  45   45   45     Tl   81  --   2.16369518E+02  7.84588889E+01 -5.11028012E-02  1.42144050E+01
------------------------------------------------------------------------------------------------
  Sum                            8.78495215E+03  1.42620488E+03  7.50982609E-12  4.58000005E+02
```

critic2 took 19.3 s, reading the grids included, with 16 threads (AMD EPYC).

The basins hold 458.000 of the cell's 458 valence electrons, and fill 1301.80 of its 1301.80 Å³. An atom's charge is the valence count that the calculation gives it, less the electrons N in its basin. Its radius is that of a sphere of the basin's volume.

| Site | Atoms | Fractional position | Valence | N | Charge (e) | Volume (Å³) | Radius (Å) |
| --- | --- | --- | --- | --- | --- | --- | --- |
| K1 | 1 | 0.164 0.665 0.386 | 9 | 8.124 | +0.876 | 22.52 | 1.75 |
| K2 | 1 | 0.417 0.047 0.711 | 9 | 8.125 | +0.875 | 21.72 | 1.73 |
| Tl1 | 1 | 0.507 0.782 0.981 | 15 | 14.215 | +0.785 | 30.03 | 1.93 |
| Tl2 | 1 | 0.720 0.903 0.365 | 15 | 14.214 | +0.786 | 32.06 | 1.97 |
| Ag1 | 1 | 0.077 0.103 0.331 | 19 | 18.390 | +0.610 | 21.94 | 1.74 |
| Ag2 | 1 | 0.409 0.172 0.108 | 19 | 18.368 | +0.632 | 21.97 | 1.74 |
| Sn1 | 1 | 0.804 0.115 0.028 | 14 | 12.561 | +1.439 | 20.00 | 1.68 |
| Sn2 | 1 | 0.901 0.382 0.497 | 14 | 12.540 | +1.460 | 20.82 | 1.71 |
| Sn3 | 1 | 0.008 0.893 0.720 | 14 | 12.476 | +1.524 | 19.65 | 1.67 |
| Sn4 | 1 | 0.597 0.690 0.594 | 14 | 12.402 | +1.598 | 17.69 | 1.62 |
| Sn5 | 1 | 0.753 0.403 0.868 | 14 | 12.591 | +1.409 | 23.20 | 1.77 |
| Sn6 | 1 | 0.782 0.506 0.197 | 14 | 12.584 | +1.416 | 21.63 | 1.73 |
| Sn7 | 1 | 0.159 0.431 0.010 | 14 | 12.518 | +1.482 | 21.83 | 1.73 |
| Sn8 | 1 | 0.093 0.843 0.060 | 14 | 12.705 | +1.295 | 27.43 | 1.87 |
| Sn9 | 1 | 0.447 0.274 0.492 | 14 | 12.475 | +1.525 | 20.62 | 1.70 |
| Au1 | 1 | 0.902 0.372 0.031 | 19 | 19.542 | -0.542 | 31.21 | 1.95 |
| Au2 | 1 | 0.667 0.448 0.550 | 19 | 19.338 | -0.338 | 27.81 | 1.88 |
| Au3 | 1 | 0.838 0.668 0.667 | 19 | 19.140 | -0.140 | 25.64 | 1.83 |
| Cl1 | 1 | 0.565 0.082 0.938 | 7 | 7.681 | -0.681 | 31.17 | 1.95 |
| Cl2 | 1 | 0.810 0.882 0.922 | 7 | 7.634 | -0.634 | 30.85 | 1.95 |
| Cl3 | 1 | 0.708 0.042 0.179 | 7 | 7.639 | -0.639 | 32.57 | 1.98 |
| Cl4 | 1 | 0.590 0.364 0.243 | 7 | 7.602 | -0.602 | 31.34 | 1.96 |
| Cl5 | 1 | 0.964 0.347 0.310 | 7 | 7.643 | -0.643 | 30.00 | 1.93 |
| Cl6 | 1 | 0.951 0.166 0.506 | 7 | 7.574 | -0.574 | 31.39 | 1.96 |
| Cl7 | 1 | 0.113 0.525 0.572 | 7 | 7.601 | -0.601 | 34.19 | 2.01 |
| Cl8 | 1 | 0.142 0.921 0.571 | 7 | 7.652 | -0.652 | 34.62 | 2.02 |
| Cl9 | 1 | 0.197 0.911 0.850 | 7 | 7.638 | -0.638 | 31.91 | 1.97 |
| Cl10 | 1 | 0.477 0.663 0.421 | 7 | 7.611 | -0.611 | 34.28 | 2.02 |
| Cl11 | 1 | 0.679 0.926 0.618 | 7 | 7.612 | -0.612 | 30.57 | 1.94 |
| Cl12 | 1 | 0.422 0.728 0.710 | 7 | 7.594 | -0.594 | 33.63 | 2.00 |
| Cl13 | 1 | 0.300 0.272 0.631 | 7 | 7.590 | -0.590 | 35.62 | 2.04 |
| Cl14 | 1 | 0.688 0.241 0.690 | 7 | 7.622 | -0.622 | 30.16 | 1.93 |
| Cl15 | 1 | 0.574 0.514 0.841 | 7 | 7.599 | -0.599 | 32.20 | 1.97 |
| Cl16 | 1 | 0.658 0.663 0.147 | 7 | 7.637 | -0.637 | 34.32 | 2.02 |
| Cl17 | 1 | 0.924 0.550 0.802 | 7 | 7.575 | -0.575 | 30.16 | 1.93 |
| Cl18 | 1 | 0.839 0.644 0.389 | 7 | 7.647 | -0.647 | 28.86 | 1.90 |
| Cl19 | 1 | 0.987 0.122 0.788 | 7 | 7.599 | -0.599 | 34.43 | 2.02 |
| Cl20 | 1 | 0.319 0.282 0.969 | 7 | 7.585 | -0.585 | 33.85 | 2.01 |
| Cl21 | 1 | 0.289 0.588 0.169 | 7 | 7.638 | -0.638 | 36.89 | 2.07 |
| Cl22 | 1 | 0.241 0.559 0.889 | 7 | 7.594 | -0.594 | 32.90 | 1.99 |
| Cl23 | 1 | 0.331 0.946 0.144 | 7 | 7.612 | -0.612 | 30.26 | 1.93 |
| Cl24 | 1 | 0.027 0.846 0.258 | 7 | 7.668 | -0.668 | 32.21 | 1.97 |
| Cl25 | 1 | 0.066 0.088 0.108 | 7 | 7.646 | -0.646 | 28.10 | 1.89 |
| Cl26 | 1 | 0.449 0.036 0.438 | 7 | 7.625 | -0.625 | 36.66 | 2.06 |
| Cl27 | 1 | 0.292 0.278 0.345 | 7 | 7.572 | -0.572 | 30.90 | 1.95 |

For an error bar the charges were found again in r²SCAN with lighter settings: 500 eV, a 1×1×1 mesh, a grid of 128×128×160 points and no rVV10.

```
* Integrated atomic properties
# Integrable properties 1 to 4
# Id   cp   ncp   Name  Z   mult     Volume            Pop             Lap          electrons
  1    1    1      Cl   17  --   2.10524983E+02  1.70975010E+01 -2.33404275E+01  7.67923196E+00
  2    2    2      Cl   17  --   2.08235929E+02  1.70308618E+01  6.09181663E-01  7.63307504E+00
  3    3    3      Cl   17  --   2.19725938E+02  1.68919914E+01  3.42465531E-01  7.63880621E+00
  4    4    4      Cl   17  --   2.11478291E+02  1.69590901E+01 -8.52582010E-01  7.60253408E+00
  5    5    5      Cl   17  --   2.02298604E+02  1.68562904E+01  1.41969016E+00  7.64236261E+00
  6    6    6      Cl   17  --   2.11588545E+02  1.72986094E+01  1.73996624E-01  7.57473116E+00
  7    7    7      Cl   17  --   2.30828849E+02  1.69149887E+01  1.22654549E+00  7.60404720E+00
  8    8    8      Cl   17  --   2.33531158E+02  1.77236498E+01  9.27764463E-02  7.65099283E+00
  9    9    9      Cl   17  --   2.15510150E+02  1.73150004E+01  9.43091150E-02  7.63804132E+00
  10   10   10     Cl   17  --   2.31284790E+02  1.74350067E+01 -1.61590116E+00  7.61057133E+00
  11   11   11     Cl   17  --   2.05991286E+02  1.74333042E+01  4.84298025E-02  7.61084979E+00
  12   12   12     Cl   17  --   2.27020172E+02  1.74808754E+01  6.90058343E+00  7.59517506E+00
  13   13   13     Cl   17  --   2.40414621E+02  1.74275656E+01 -5.50955565E-01  7.58873018E+00
  14   14   14     Cl   17  --   2.03146118E+02  1.73618142E+01 -1.37124046E-01  7.61943727E+00
  15   15   15     Cl   17  --   2.17233577E+02  1.68899580E+01 -1.96045102E+00  7.59655735E+00
  16   16   16     Cl   17  --   2.31618573E+02  1.71861076E+01  4.41899553E-01  7.63705095E+00
  17   17   17     Cl   17  --   2.03449613E+02  1.69062572E+01  1.57278076E-01  7.57506287E+00
  18   18   18     Cl   17  --   1.94712381E+02  1.69272933E+01 -6.44202355E-01  7.64489598E+00
  19   19   19     Cl   17  --   2.32163619E+02  1.71145844E+01 -6.75784712E-01  7.59537356E+00
  20   20   20     Cl   17  --   2.28244932E+02  1.87858261E+01  2.27902215E+00  7.58816465E+00
  21   21   21     Cl   17  --   2.48874862E+02  1.85145677E+01 -9.34735911E-01  7.63768639E+00
  22   22   22     Cl   17  --   2.21929311E+02  1.70295903E+01  2.12988435E+00  7.59413840E+00
  23   23   23     Cl   17  --   2.04381458E+02  1.78068696E+01  2.16008488E+00  7.61429755E+00
  24   24   24     Cl   17  --   2.17257033E+02  1.71137219E+01 -1.31682158E-01  7.66845660E+00
  25   25   25     Cl   17  --   1.89867673E+02  1.71159274E+01 -6.81911908E+00  7.64745485E+00
  26   26   26     Cl   17  --   2.47323768E+02  1.69655297E+01  1.75072870E+00  7.62204146E+00
  27   27   27     Cl   17  --   2.08709537E+02  1.68392621E+01  5.56261203E-02  7.57244560E+00
  28   28   28     K    19  --   1.52179133E+02  2.06481181E+01  2.47333409E+00  8.12192720E+00
  29   29   29     K    19  --   1.46797710E+02  1.81576098E+01  1.72941179E+00  8.12298976E+00
  30   30   30     Ag   47  --   1.48093372E+02  4.85426721E+01  1.05180817E+00  1.83890441E+01
  31   31   31     Ag   47  --   1.48267490E+02  4.48485937E+01 -1.67248259E+00  1.83666617E+01
  32   32   32     Sn   50  --   1.34750459E+02  4.67314484E+01  3.89084082E-01  1.25600188E+01
  33   33   33     Sn   50  --   1.40742911E+02  4.64300263E+01 -6.16402607E-02  1.25466581E+01
  34   34   34     Sn   50  --   1.32684685E+02  4.86372812E+01  4.29395189E-01  1.24754834E+01
  35   35   35     Sn   50  --   1.19487080E+02  4.65518239E+01  6.61416233E-01  1.24053246E+01
  36   36   36     Sn   50  --   1.56439128E+02  4.66119533E+01  3.31181045E-01  1.25905492E+01
  37   37   37     Sn   50  --   1.45686037E+02  4.70643708E+01  1.48895851E-01  1.25840571E+01
  38   38   38     Sn   50  --   1.47744711E+02  4.61536502E+01 -7.20715915E-01  1.25271846E+01
  39   39   39     Sn   50  --   1.85016351E+02  4.74158243E+01 -1.98746850E+00  1.27081230E+01
  40   40   40     Sn   50  --   1.39249205E+02  4.73070373E+01 -1.69353302E+00  1.24793260E+01
  41   41   41     Au   79  --   2.10942052E+02  7.26729056E+01  6.00875404E-01  1.95434698E+01
  42   42   42     Au   79  --   1.87536866E+02  7.43425340E+01 -6.78800620E-02  1.93323816E+01
  43   43   43     Au   79  --   1.73001337E+02  7.24617548E+01  4.89059156E-01  1.91421823E+01
  44   44   44     Tl   81  --   2.02615882E+02  1.24969132E+02  1.59767732E+01  1.42105882E+01
  45   45   45     Tl   81  --   2.16371970E+02  7.32902167E+01 -2.97050389E-01  1.42118168E+01
------------------------------------------------------------------------------------------------
  Sum                            8.78495215E+03  1.43925900E+03 -4.52057280E-11  4.57999999E+02
```

critic2 took 8.5 s, reading the grids included, with 16 threads (AMD EPYC).

Then they were found with those settings in the hybrid HSE06.

```
       N       E                     dE             d eps       ncg     rms          rms(c)
DAV:   1    -0.169874089749E+03   -0.16987E+03   -0.92028E+00   832   0.153E+01    0.791E+00
DAV:   2    -0.170098681363E+03   -0.22459E+00   -0.18404E+00  1024   0.750E+00    0.598E+00
DAV:   3    -0.170121609418E+03   -0.22928E-01   -0.12650E-01   832   0.231E+00    0.468E+00
DAV:   4    -0.170127533776E+03   -0.59244E-02   -0.27144E-02   816   0.111E+00    0.350E+00
DAV:   5    -0.170130331949E+03   -0.27982E-02   -0.62028E-03   496   0.665E-01    0.263E+00
DAV:   6    -0.170131836565E+03   -0.15046E-02   -0.28552E-03   400   0.538E-01    0.199E+00
DAV:   7    -0.170132780216E+03   -0.94365E-03   -0.24749E-03   384   0.561E-01    0.150E+00
DAV:   8    -0.170133422963E+03   -0.64275E-03   -0.23427E-03   384   0.485E-01    0.113E+00
DAV:   9    -0.170133860461E+03   -0.43750E-03   -0.14358E-03   352   0.536E-01    0.863E-01
DAV:  10    -0.170134181302E+03   -0.32084E-03   -0.14575E-03   304   0.415E-01    0.677E-01
DAV:  11    -0.170134419981E+03   -0.23868E-03   -0.12121E-03   304   0.507E-01    0.518E-01
DAV:  12    -0.170134612350E+03   -0.19237E-03   -0.11785E-03   304   0.371E-01    0.402E-01
DAV:  13    -0.170134759855E+03   -0.14750E-03   -0.95658E-04   304   0.461E-01    0.313E-01
DAV:  14    -0.170134880846E+03   -0.12099E-03   -0.87359E-04   304   0.324E-01
   1 F= -.17013488E+03 E0= -.17013488E+03  d E =-.129465E-31
```

```
* Integrated atomic properties
# Integrable properties 1 to 4
# Id   cp   ncp   Name  Z   mult     Volume            Pop             Lap          electrons
  1    1    1      Cl   17  --   2.10826926E+02  1.71057162E+01 -2.21213450E+01  7.68701608E+00
  2    2    2      Cl   17  --   2.08748778E+02  1.70410054E+01  6.97677160E-01  7.64278505E+00
  3    3    3      Cl   17  --   2.20281042E+02  1.69005180E+01  3.54883896E-01  7.64746662E+00
  4    4    4      Cl   17  --   2.11780056E+02  1.69644260E+01 -7.40861294E-01  7.60767711E+00
  5    5    5      Cl   17  --   2.02507627E+02  1.68628504E+01  1.45460471E+00  7.64864681E+00
  6    6    6      Cl   17  --   2.11863849E+02  1.73038205E+01  5.51380028E-01  7.57997339E+00
  7    7    7      Cl   17  --   2.31056444E+02  1.69200084E+01  1.12285612E+00  7.60918261E+00
  8    8    8      Cl   17  --   2.33667198E+02  1.77281717E+01 -1.48290415E-01  7.65533754E+00
  9    9    9      Cl   17  --   2.15765947E+02  1.73227048E+01  6.86221276E-02  7.64511685E+00
  10   10   10     Cl   17  --   2.31303469E+02  1.74396719E+01 -1.60431096E+00  7.61534613E+00
  11   11   11     Cl   17  --   2.06141961E+02  1.74395006E+01  1.23899934E-01  7.61703772E+00
  12   12   12     Cl   17  --   2.27142529E+02  1.74855986E+01  6.80413740E+00  7.60013899E+00
  13   13   13     Cl   17  --   2.40660045E+02  1.74318460E+01 -5.24363997E-01  7.59299944E+00
  14   14   14     Cl   17  --   2.03305565E+02  1.73689208E+01 -1.23624778E-01  7.62644988E+00
  15   15   15     Cl   17  --   2.17609096E+02  1.68975113E+01 -1.86889514E+00  7.60447250E+00
  16   16   16     Cl   17  --   2.32012759E+02  1.71951709E+01  4.98175184E-01  7.64628636E+00
  17   17   17     Cl   17  --   2.03705013E+02  1.69140006E+01  1.88665072E-01  7.58249008E+00
  18   18   18     Cl   17  --   1.95039242E+02  1.69362756E+01 -6.81256945E-01  7.65356085E+00
  19   19   19     Cl   17  --   2.32479390E+02  1.71210320E+01 -6.26608255E-01  7.60155928E+00
  20   20   20     Cl   17  --   2.28491399E+02  1.87889181E+01  2.35281602E+00  7.59106825E+00
  21   21   21     Cl   17  --   2.49118293E+02  1.85201648E+01 -1.00951005E+00  7.64332884E+00
  22   22   22     Cl   17  --   2.22165481E+02  1.70377382E+01  2.05287937E+00  7.60227158E+00
  23   23   23     Cl   17  --   2.04765456E+02  1.78149384E+01  2.01444964E+00  7.62190162E+00
  24   24   24     Cl   17  --   2.17631895E+02  1.71210657E+01 -1.97856080E-01  7.67529326E+00
  25   25   25     Cl   17  --   1.90259421E+02  1.71249440E+01 -6.90375439E+00  7.65569375E+00
  26   26   26     Cl   17  --   2.47777154E+02  1.69726563E+01  1.71964483E+00  7.62926927E+00
  27   27   27     Cl   17  --   2.09104446E+02  1.68433859E+01 -4.39971135E-02  7.57636290E+00
  28   28   28     K    19  --   1.52539865E+02  2.06483809E+01  2.67307864E+00  8.12202833E+00
  29   29   29     K    19  --   1.47121347E+02  1.81573509E+01  1.81508804E+00  8.12266014E+00
  30   30   30     Ag   47  --   1.47186989E+02  4.85420980E+01  1.50296519E+00  1.83887620E+01
  31   31   31     Ag   47  --   1.47318489E+02  4.48480312E+01 -1.71524963E+00  1.83662578E+01
  32   32   32     Sn   50  --   1.34454634E+02  4.67206986E+01  3.84203023E-01  1.25490768E+01
  33   33   33     Sn   50  --   1.40278662E+02  4.64182185E+01 -2.91188339E-01  1.25347610E+01
  34   34   34     Sn   50  --   1.32515347E+02  4.86333591E+01  4.01434571E-01  1.24709944E+01
  35   35   35     Sn   50  --   1.19418574E+02  4.65485675E+01  6.31757956E-01  1.24018613E+01
  36   36   36     Sn   50  --   1.55917704E+02  4.66009964E+01  3.48439552E-01  1.25796985E+01
  37   37   37     Sn   50  --   1.45352300E+02  4.70530698E+01  1.16832181E-01  1.25728103E+01
  38   38   38     Sn   50  --   1.47392101E+02  4.61467710E+01 -8.10464401E-01  1.25200728E+01
  39   39   39     Sn   50  --   1.84213144E+02  4.73934915E+01 -1.85142031E+00  1.26857554E+01
  40   40   40     Sn   50  --   1.39035408E+02  4.73024839E+01 -1.77137516E+00  1.24745871E+01
  41   41   41     Au   79  --   2.10332143E+02  7.26565037E+01  4.76825411E-01  1.95276680E+01
  42   42   42     Au   79  --   1.86875277E+02  7.43261456E+01 -2.08164244E-01  1.93168013E+01
  43   43   43     Au   79  --   1.72145386E+02  7.24429913E+01  4.34456580E-01  1.91248087E+01
  44   44   44     Tl   81  --   2.01887904E+02  1.24948202E+02  1.47337786E+01  1.41907722E+01
  45   45   45     Tl   81  --   2.15756393E+02  7.32691720E+01 -2.81014716E-01  1.41918897E+01
------------------------------------------------------------------------------------------------
  Sum                            8.78495215E+03  1.43925909E+03  2.74605894E-11  4.57999999E+02
```

The error bar is the root of the sum of the squares of the two changes in each element's mean. It covers the settings and the choice between these two functionals, and not the choice of how to divide space.

| Element | First run (e) | Lighter settings (e) | HSE06 (e) | ± |
| --- | --- | --- | --- | --- |
| K | +0.876 | +0.878 | +0.878 | 0.002 |
| Tl | +0.785 | +0.789 | +0.809 | 0.020 |
| Ag | +0.621 | +0.622 | +0.622 | 0.001 |
| Sn | +1.461 | +1.458 | +1.468 | 0.010 |
| Au | -0.340 | -0.339 | -0.323 | 0.016 |
| Cl | -0.618 | -0.618 | -0.624 | 0.007 |

Hirshfeld's rule divides space otherwise. It shares the density at each point among the atoms in proportion to their free, neutral densities, and usually gives smaller charges. Here it was applied to the smooth valence density of the first run.

```
* Integrated atomic properties
# Integrable properties 1 to 4
# Id   cp   ncp   Name  Z   mult     Volume            Pop             Lap          electrons
  1    1    1      Cl   17  --   1.63531469E+02  1.74630075E+01 -9.84586295E-01  7.20502157E+00
  2    2    2      Cl   17  --   1.66129473E+02  1.71303076E+01 -9.79518851E-01  7.17041799E+00
  3    3    3      Cl   17  --   1.76136796E+02  1.68619542E+01 -8.85604002E-01  7.19918970E+00
  4    4    4      Cl   17  --   1.71476853E+02  1.66823940E+01 -7.82198709E-01  7.17190134E+00
  5    5    5      Cl   17  --   1.61488928E+02  1.66121036E+01 -9.74087550E-01  7.16261986E+00
  6    6    6      Cl   17  --   1.72987259E+02  1.67574367E+01 -7.65683393E-01  7.13700674E+00
  7    7    7      Cl   17  --   1.88919302E+02  1.84079371E+01 -8.23709781E-01  7.17165588E+00
  8    8    8      Cl   17  --   1.80532188E+02  1.66717751E+01 -9.50456519E-01  7.17632787E+00
  9    9    9      Cl   17  --   1.71042623E+02  1.68054219E+01 -9.79174863E-01  7.16205270E+00
  10   10   10     Cl   17  --   1.82276246E+02  1.70378159E+01 -8.96711851E-01  7.15883929E+00
  11   11   11     Cl   17  --   1.66607709E+02  1.74178625E+01 -9.13455173E-01  7.15540532E+00
  12   12   12     Cl   17  --   1.80659427E+02  1.67087323E+01 -8.65366978E-01  7.14253001E+00
  13   13   13     Cl   17  --   1.98852182E+02  1.71568038E+01 -7.72556432E-01  7.16511569E+00
  14   14   14     Cl   17  --   1.64517195E+02  1.67407644E+01 -9.04497706E-01  7.17072164E+00
  15   15   15     Cl   17  --   1.76977310E+02  1.70526334E+01 -8.19697839E-01  7.17282309E+00
  16   16   16     Cl   17  --   1.81601755E+02  1.73076489E+01 -9.15771994E-01  7.18608697E+00
  17   17   17     Cl   17  --   1.66158365E+02  1.74406851E+01 -7.74024786E-01  7.15534134E+00
  18   18   18     Cl   17  --   1.56011079E+02  1.75925081E+01 -1.02467343E+00  7.16780284E+00
  19   19   19     Cl   17  --   1.88087441E+02  1.71368899E+01 -8.25749988E-01  7.17344949E+00
  20   20   20     Cl   17  --   1.80791262E+02  1.77690828E+01 -7.86373195E-01  7.14601018E+00
  21   21   21     Cl   17  --   1.93353009E+02  1.69194478E+01 -8.70433663E-01  7.18917434E+00
  22   22   22     Cl   17  --   1.84196664E+02  1.69337572E+01 -7.83702817E-01  7.17253735E+00
  23   23   23     Cl   17  --   1.66493596E+02  1.67109387E+01 -8.00666917E-01  7.17258757E+00
  24   24   24     Cl   17  --   1.67120102E+02  1.69245001E+01 -9.16354039E-01  7.20130184E+00
  25   25   25     Cl   17  --   1.53864758E+02  1.82526989E+01 -9.72337057E-01  7.16961453E+00
  26   26   26     Cl   17  --   1.89536478E+02  1.70169048E+01 -9.25294855E-01  7.16178511E+00
  27   27   27     Cl   17  --   1.69154468E+02  1.68501450E+01 -7.62488950E-01  7.12967015E+00
  28   28   28     K    19  --   2.81977705E+02  1.83010490E+01  1.84286696E+00  8.82489341E+00
  29   29   29     K    19  --   2.58747828E+02  1.81242080E+01  1.89084400E+00  8.83522551E+00
  30   30   30     Ag   47  --   1.84304085E+02  4.49512166E+01  5.16992676E-01  1.87872321E+01
  31   31   31     Ag   47  --   1.91377924E+02  4.50195860E+01  6.15549324E-01  1.87786942E+01
  32   32   32     Sn   50  --   2.13647730E+02  4.77985841E+01  2.26059854E+00  1.36747678E+01
  33   33   33     Sn   50  --   2.24961910E+02  4.84692949E+01  2.25038807E+00  1.36603013E+01
  34   34   34     Sn   50  --   2.25431760E+02  4.85842634E+01  2.28235410E+00  1.36432352E+01
  35   35   35     Sn   50  --   2.06417897E+02  4.79185131E+01  2.41881517E+00  1.36612381E+01
  36   36   36     Sn   50  --   2.43287423E+02  4.81033526E+01  2.06314895E+00  1.36681973E+01
  37   37   37     Sn   50  --   2.28363849E+02  4.86376620E+01  2.12230405E+00  1.36741094E+01
  38   38   38     Sn   50  --   2.47360448E+02  5.99755163E+01  2.13762145E+00  1.36556773E+01
  39   39   39     Sn   50  --   2.63531286E+02  4.81312914E+01  1.93620579E+00  1.36361765E+01
  40   40   40     Sn   50  --   2.35450617E+02  4.81350685E+01  2.22457285E+00  1.36499262E+01
  41   41   41     Au   79  --   1.70879140E+02  7.50606320E+01 -1.55455600E+00  1.89948848E+01
  42   42   42     Au   79  --   1.65838363E+02  7.65816784E+01 -1.12826421E+00  1.89522231E+01
  43   43   43     Au   79  --   1.64254239E+02  8.01313447E+01 -8.19679126E-01  1.89240725E+01
  44   44   44     Tl   81  --   2.72207113E+02  8.09719858E+01  1.33050610E+00  1.47292560E+01
  45   45   45     Tl   81  --   2.88408893E+02  7.89474715E+01  1.26490894E+00  1.47029039E+01
------------------------------------------------------------------------------------------------
  Sum                            8.78495215E+03  1.42620488E+03  4.32461178E-10  4.58000005E+02
```

critic2 took 30.4 s, reading the grids included, with 16 threads (AMD EPYC).

| Element | Valence | Mean N | Hirshfeld charge (e) | Bader charge (e) |
| --- | --- | --- | --- | --- |
| K | 9 | 8.830 | +0.170 | +0.876 |
| Tl | 15 | 14.716 | +0.284 | +0.785 |
| Ag | 19 | 18.783 | +0.217 | +0.621 |
| Sn | 14 | 13.658 | +0.342 | +1.461 |
| Au | 19 | 18.957 | +0.043 | -0.340 |
| Cl | 7 | 7.168 | -0.168 | -0.618 |

The nominal charges are oxidation states that were assumed with the composition, and not calculated, so they need not be this structure's. Against them the mean Bader charges are K +0.88 for +1 (88%), Tl +0.79 for +1 (79%), Ag +0.62 for +1 (62%), Sn +1.46 for +2 (73%), Au -0.34 for +1 (the opposite sign) and Cl -0.62 for -1 (62%).

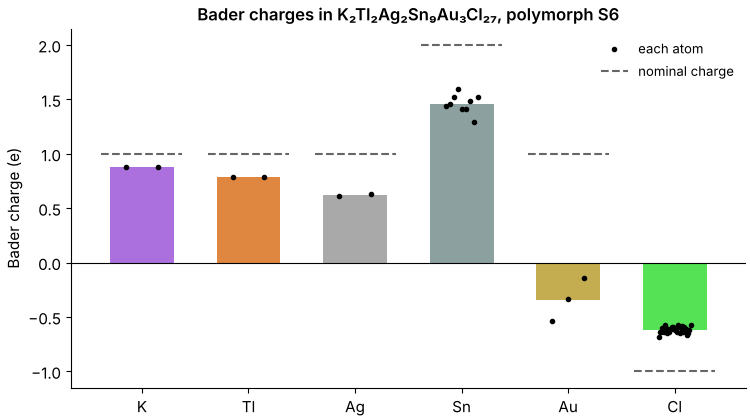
The Bader charge of each atom (dots) and each element's mean (bars), with the assumed nominal charges (dashed).

Neighbours are pairs with no third atom in the sphere that they span, and within 1.2 times either atom's nearest distance, with each distance scaled by the two covalent radii. A contact with under a fifth of the density of the densest one between the same elements is left out, as is one whose line dips twice. Along each pair's straight line the density of all electrons was interpolated, and its least value found. That lies close to the bond critical point of an unbent bond. It is low where closed shells touch, and higher where electrons are shared. Its place divides the distance into two radii.

| Pair | Distance (Å) | In the cell | Least density (e/Å³) | First radius (Å) | Second radius (Å) |
| --- | --- | --- | --- | --- | --- |
| Sn9–Cl13 | 2.369 | 1 | 0.570 | 1.11 | 1.26 |
| Sn3–Cl19 | 2.382 | 1 | 0.557 | 1.12 | 1.26 |
| Sn4–Cl12 | 2.383 | 1 | 0.556 | 1.12 | 1.26 |
| Sn7–Cl22 | 2.395 | 1 | 0.541 | 1.13 | 1.27 |
| Sn5–Cl15 | 2.400 | 1 | 0.536 | 1.13 | 1.27 |
| Sn2–Cl7 | 2.406 | 1 | 0.532 | 1.13 | 1.28 |
| Sn4–Cl10 | 2.411 | 1 | 0.526 | 1.13 | 1.28 |
| Sn4–Cl11 | 2.415 | 1 | 0.524 | 1.14 | 1.28 |
| Sn9–Cl26 | 2.415 | 1 | 0.518 | 1.14 | 1.28 |
| Sn7–Cl21 | 2.417 | 1 | 0.515 | 1.14 | 1.28 |
| Sn5–Cl14 | 2.427 | 1 | 0.505 | 1.14 | 1.29 |
| Sn7–Cl20 | 2.431 | 1 | 0.503 | 1.14 | 1.29 |
| Sn9–Cl27 | 2.431 | 1 | 0.502 | 1.14 | 1.29 |
| Sn3–Cl8 | 2.442 | 1 | 0.490 | 1.15 | 1.29 |
| Sn6–Cl4 | 2.446 | 1 | 0.487 | 1.15 | 1.30 |
| Sn2–Cl5 | 2.448 | 1 | 0.486 | 1.15 | 1.30 |
| Sn6–Cl16 | 2.452 | 1 | 0.480 | 1.15 | 1.30 |
| Sn3–Cl9 | 2.453 | 1 | 0.479 | 1.15 | 1.30 |
| Sn1–Cl3 | 2.456 | 1 | 0.479 | 1.15 | 1.30 |
| Sn2–Cl6 | 2.457 | 1 | 0.479 | 1.15 | 1.30 |
| Sn5–Cl17 | 2.460 | 1 | 0.470 | 1.16 | 1.30 |
| Sn1–Cl2 | 2.471 | 1 | 0.469 | 1.16 | 1.31 |
| Sn6–Cl18 | 2.483 | 1 | 0.457 | 1.17 | 1.32 |
| Sn8–Cl23 | 2.554 | 1 | 0.396 | 1.20 | 1.35 |
| Sn8–Cl25 | 2.558 | 1 | 0.391 | 1.20 | 1.36 |
| Sn1–Cl1 | 2.590 | 1 | 0.366 | 1.22 | 1.37 |
| Sn8–Cl24 | 2.638 | 1 | 0.335 | 1.24 | 1.40 |
| Sn1–Cl25 | 2.924 | 1 | 0.192 | 1.40 | 1.52 |
| Sn9–Au2 | 2.578 | 1 | 0.506 | 1.26 | 1.31 |
| Sn3–Au3 | 2.588 | 1 | 0.495 | 1.27 | 1.32 |
| Sn7–Au1 | 2.629 | 1 | 0.459 | 1.29 | 1.34 |
| Sn2–Au2 | 2.662 | 1 | 0.434 | 1.30 | 1.36 |
| Sn6–Au1 | 2.666 | 1 | 0.425 | 1.31 | 1.36 |
| Sn4–Au3 | 2.672 | 1 | 0.416 | 1.28 | 1.39 |
| Sn5–Au1 | 2.683 | 1 | 0.412 | 1.31 | 1.37 |
| Sn4–Au2 | 2.684 | 1 | 0.411 | 1.29 | 1.40 |
| Sn1–Au1 | 2.710 | 1 | 0.397 | 1.33 | 1.38 |
| Au2–Au3 | 2.674 | 1 | 0.431 | 1.34 | 1.34 |
| Au3–Cl17 | 2.616 | 1 | 0.358 | 1.31 | 1.31 |
| Ag2–Cl23 | 2.551 | 1 | 0.348 | 1.25 | 1.30 |
| Ag1–Cl24 | 2.563 | 1 | 0.341 | 1.26 | 1.31 |
| Ag1–Cl27 | 2.576 | 1 | 0.330 | 1.26 | 1.31 |
| Ag1–Cl6 | 2.600 | 1 | 0.317 | 1.27 | 1.33 |
| Ag2–Cl20 | 2.617 | 1 | 0.299 | 1.28 | 1.33 |
| Ag2–Cl4 | 2.653 | 1 | 0.276 | 1.30 | 1.35 |
| Ag2–Cl1 | 2.782 | 1 | 0.218 | 1.36 | 1.42 |
| Ag1–Cl25 | 2.807 | 1 | 0.208 | 1.38 | 1.43 |
| Tl1–Cl15 | 3.106 | 1 | 0.135 | 1.55 | 1.55 |
| Tl2–Cl3 | 3.129 | 1 | 0.127 | 1.56 | 1.56 |
| Tl1–Cl23 | 3.142 | 1 | 0.131 | 1.57 | 1.57 |
| Tl2–Cl16 | 3.165 | 1 | 0.124 | 1.58 | 1.58 |
| Tl1–Cl22 | 3.215 | 1 | 0.112 | 1.61 | 1.61 |
| Tl2–Cl11 | 3.229 | 1 | 0.111 | 1.61 | 1.61 |
| Tl1–Cl16 | 3.234 | 1 | 0.101 | 1.65 | 1.58 |
| Tl1–Cl2 | 3.266 | 1 | 0.102 | 1.63 | 1.63 |
| Tl2–Cl18 | 3.274 | 1 | 0.100 | 1.64 | 1.64 |
| Tl1–Cl1 | 3.326 | 1 | 0.093 | 1.66 | 1.66 |
| Tl2–Cl6 | 3.337 | 1 | 0.090 | 1.67 | 1.67 |
| Tl2–Cl26 | 3.363 | 1 | 0.083 | 1.68 | 1.68 |
| Tl1–Cl12 | 3.416 | 1 | 0.075 | 1.71 | 1.71 |
| Tl1–Cl3 | 3.460 | 1 | 0.072 | 1.73 | 1.73 |
| Tl2–Cl10 | 3.467 | 1 | 0.070 | 1.73 | 1.73 |
| Tl2–Cl24 | 3.547 | 1 | 0.059 | 1.77 | 1.77 |
| K1–Cl21 | 3.063 | 1 | 0.092 | 1.44 | 1.62 |
| K1–Cl8 | 3.106 | 1 | 0.084 | 1.46 | 1.65 |
| K2–Cl1 | 3.133 | 1 | 0.077 | 1.47 | 1.66 |
| K1–Cl7 | 3.139 | 1 | 0.081 | 1.48 | 1.66 |
| K2–Cl8 | 3.147 | 1 | 0.078 | 1.48 | 1.67 |
| K2–Cl14 | 3.207 | 1 | 0.068 | 1.51 | 1.70 |
| K1–Cl10 | 3.220 | 1 | 0.064 | 1.51 | 1.71 |
| K2–Cl13 | 3.228 | 1 | 0.067 | 1.52 | 1.71 |
| K1–Cl18 | 3.280 | 1 | 0.059 | 1.54 | 1.74 |
| K2–Cl9 | 3.283 | 1 | 0.058 | 1.54 | 1.74 |
| K2–Cl11 | 3.288 | 1 | 0.057 | 1.55 | 1.74 |
| K1–Cl24 | 3.297 | 1 | 0.056 | 1.55 | 1.75 |
| K2–Cl12 | 3.380 | 1 | 0.048 | 1.55 | 1.83 |
| K1–Cl5 | 3.467 | 1 | 0.040 | 1.59 | 1.87 |
| K2–Cl26 | 3.492 | 1 | 0.038 | 1.61 | 1.89 |
| Tl2–Ag1 | 3.975 | 1 | 0.034 | 1.99 | 1.99 |

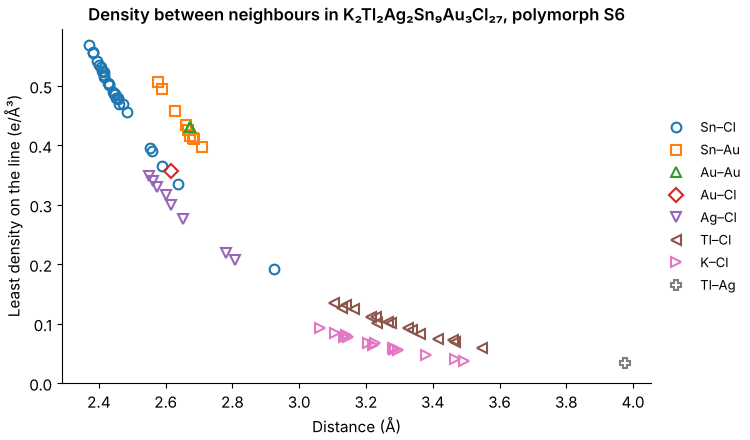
The least electron density on the straight line between each pair of neighbours, against their distance.

This is the density in e/Å³ along the densest contact of each pair of elements, against the share of the way from the first atom to the second.

| Share | Sn–Cl, 2.37 Å | Sn–Au, 2.58 Å | Au–Au, 2.67 Å | Au–Cl, 2.62 Å | Ag–Cl, 2.55 Å | Tl–Cl, 3.11 Å | K–Cl, 3.06 Å | Tl–Ag, 3.97 Å |
| --- | --- | --- | --- | --- | --- | --- | --- | --- |
| 0.15 | 26.6 | 23.7 | 24.4 | 26.4 | 18.1 | 16.6 | 4.19 | 7.58 |
| 0.20 | 14.9 | 11.2 | 10.2 | 11.2 | 10.7 | 6.51 | 2.7 | 2.24 |
| 0.25 | 6.45 | 4.32 | 4.61 | 5.19 | 5.06 | 2.51 | 1.4 | 0.767 |
| 0.30 | 2.68 | 1.79 | 2.14 | 2.4 | 2.24 | 1.05 | 0.65 | 0.308 |
| 0.35 | 1.24 | 0.933 | 1.1 | 1.16 | 1.04 | 0.496 | 0.296 | 0.138 |
| 0.40 | 0.734 | 0.633 | 0.659 | 0.629 | 0.555 | 0.262 | 0.146 | 0.0693 |
| 0.45 | 0.581 | 0.527 | 0.48 | 0.412 | 0.376 | 0.163 | 0.0961 | 0.0416 |
| 0.50 | 0.585 | 0.508 | 0.431 | 0.358 | 0.351 | 0.135 | 0.1 | 0.034 |
| 0.55 | 0.681 | 0.574 | 0.476 | 0.405 | 0.424 | 0.158 | 0.147 | 0.0391 |
| 0.60 | 0.864 | 0.781 | 0.652 | 0.545 | 0.588 | 0.237 | 0.246 | 0.0586 |
| 0.65 | 1.13 | 1.29 | 1.09 | 0.796 | 0.861 | 0.402 | 0.431 | 0.108 |
| 0.70 | 1.48 | 2.51 | 2.14 | 1.17 | 1.25 | 0.7 | 0.748 | 0.235 |
| 0.75 | 1.85 | 5.34 | 4.63 | 1.64 | 1.72 | 1.18 | 1.24 | 0.613 |
| 0.80 | 2.43 | 11.5 | 10.2 | 2.12 | 2.2 | 1.76 | 1.82 | 1.91 |
| 0.85 | 6.79 | 27.8 | 24.4 | 4.34 | 4.83 | 2.56 | 2.65 | 6.52 |

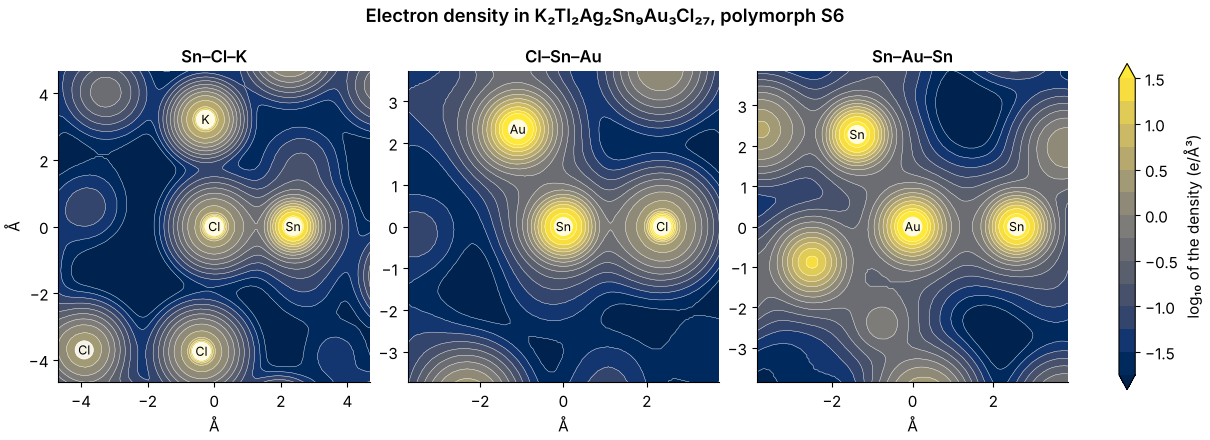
The density of all electrons in planes through Sn–Cl–K, Cl–Sn–Au and Sn–Au–Sn, with contours a quarter of a decade apart. Atoms within 0.35 Å of a plane are labelled.

The electron localisation function, ELF, is near 1 where electrons pair, 0.5 in a uniform gas, and near 0 between closed shells. It was found from the smooth valence orbitals on a grid of 64×64×80 points, so it is only qualitative near a nucleus, and means nothing inside the cores. These are its values along the same lines.

| Share | Sn–Cl | Sn–Au | Au–Au | Au–Cl | Ag–Cl | Tl–Cl | K–Cl | Tl–Ag |
| --- | --- | --- | --- | --- | --- | --- | --- | --- |
| 0.25 | 0.08 | 0.18 | 0.55 | 0.59 | 0.59 | 0.25 | 0.86 | 0.41 |
| 0.30 | 0.18 | 0.33 | 0.45 | 0.49 | 0.47 | 0.38 | 0.78 | 0.38 |
| 0.35 | 0.26 | 0.42 | 0.35 | 0.36 | 0.30 | 0.38 | 0.49 | 0.30 |
| 0.40 | 0.28 | 0.44 | 0.29 | 0.22 | 0.16 | 0.26 | 0.12 | 0.15 |
| 0.45 | 0.33 | 0.45 | 0.29 | 0.15 | 0.11 | 0.13 | 0.03 | 0.05 |
| 0.50 | 0.47 | 0.41 | 0.29 | 0.18 | 0.19 | 0.09 | 0.06 | 0.03 |
| 0.55 | 0.67 | 0.31 | 0.27 | 0.37 | 0.43 | 0.19 | 0.36 | 0.04 |
| 0.60 | 0.78 | 0.28 | 0.28 | 0.65 | 0.71 | 0.51 | 0.71 | 0.07 |
| 0.65 | 0.82 | 0.34 | 0.34 | 0.82 | 0.85 | 0.77 | 0.84 | 0.12 |
| 0.70 | 0.81 | 0.45 | 0.44 | 0.86 | 0.87 | 0.86 | 0.89 | 0.20 |
| 0.75 | 0.76 | 0.56 | 0.55 | 0.86 | 0.86 | 0.89 | 0.90 | 0.31 |

| Pair | Mean ELF where the density is least |
| --- | --- |
| Sn–Cl | 0.33 |
| Sn–Au | 0.39 |
| Au–Au | 0.29 |
| Au–Cl | 0.18 |
| Ag–Cl | 0.13 |
| Tl–Cl | 0.07 |
| K–Cl | 0.02 |
| Tl–Ag | 0.03 |

Its maxima above 0.6 that lie over 0.45 Å from every nucleus mark bonding pairs, lone pairs, or the closed outer shell of an anion or a cation. One this close to a heavy atom can lie inside its core. In a void with almost no density the function is unreliable. Those over 0.5 Å beyond the nearest atom's covalent radius aren't listed. This is the highest beside each site.

| Nearest site | ELF | Fractional position | Distance (Å) | Next nearest | Its distance (Å) |
| --- | --- | --- | --- | --- | --- |
| Cl27 | 0.91 | 0.266 0.344 0.362 | 0.77 | Sn9 | 2.78 |
| Cl6 | 0.91 | 0.984 0.172 0.562 | 0.78 | Sn2 | 2.83 |
| Cl20 | 0.91 | 0.281 0.219 0.925 | 0.77 | Sn7 | 2.74 |
| Cl10 | 0.91 | 0.484 0.594 0.388 | 0.76 | Sn4 | 2.69 |
| Cl12 | 0.91 | 0.375 0.656 0.700 | 0.80 | Sn4 | 2.70 |
| Cl17 | 0.91 | 0.969 0.500 0.775 | 0.78 | Sn5 | 2.72 |
| Cl13 | 0.91 | 0.297 0.344 0.662 | 0.76 | Sn9 | 2.72 |
| Cl14 | 0.91 | 0.750 0.203 0.675 | 0.81 | Sn5 | 2.77 |
| Cl4 | 0.91 | 0.547 0.406 0.275 | 0.73 | Sn6 | 2.78 |
| Cl22 | 0.91 | 0.188 0.547 0.838 | 0.81 | Cl17 | 2.72 |
| Cl11 | 0.91 | 0.750 0.938 0.650 | 0.79 | Sn4 | 2.69 |
| Cl7 | 0.91 | 0.109 0.547 0.638 | 0.81 | Sn2 | 2.74 |
| Cl19 | 0.91 | 0.938 0.141 0.750 | 0.77 | Sn3 | 2.77 |
| Cl15 | 0.90 | 0.516 0.453 0.812 | 0.79 | Sn5 | 2.68 |
| Cl9 | 0.90 | 0.219 0.844 0.825 | 0.77 | Sn3 | 2.70 |
| Cl21 | 0.90 | 0.359 0.609 0.150 | 0.78 | Sn7 | 2.74 |
| Cl26 | 0.90 | 0.375 0.000 0.412 | 0.80 | Sn9 | 2.74 |
| Cl23 | 0.90 | 0.344 0.938 0.200 | 0.76 | Sn8 | 2.93 |
| Cl3 | 0.90 | 0.672 0.094 0.212 | 0.75 | Sn1 | 2.80 |
| Cl8 | 0.90 | 0.125 0.984 0.550 | 0.83 | Sn3 | 2.83 |
| Cl25 | 0.90 | 0.125 0.125 0.088 | 0.76 | Ag2 | 2.85 |
| Cl5 | 0.90 | 0.031 0.406 0.312 | 0.84 | K1 | 2.71 |
| Cl18 | 0.90 | 0.922 0.656 0.400 | 0.83 | K1 | 2.47 |
| Cl2 | 0.90 | 0.828 0.844 0.962 | 0.78 | Sn1 | 2.81 |
| Cl16 | 0.90 | 0.719 0.703 0.125 | 0.79 | Sn6 | 2.66 |
| Cl24 | 0.90 | 0.078 0.812 0.288 | 0.82 | K1 | 2.51 |
| Cl1 | 0.90 | 0.562 0.109 0.888 | 0.78 | K2 | 2.52 |
| K1 | 0.88 | 0.203 0.719 0.375 | 0.69 | Cl21 | 2.86 |
| K2 | 0.88 | 0.391 0.094 0.750 | 0.69 | Cl13 | 2.98 |
| Sn8 | 0.78 | 0.016 0.703 0.012 | 1.49 | Cl17 | 2.76 |
| Au3 | 0.64 | 0.844 0.625 0.675 | 0.51 | Cl17 | 2.20 |
| Au2 | 0.64 | 0.672 0.500 0.562 | 0.52 | Sn4 | 2.21 |
| Au1 | 0.63 | 0.891 0.406 0.062 | 0.49 | Sn6 | 2.20 |
| Ag2 | 0.63 | 0.438 0.156 0.075 | 0.52 | Cl1 | 2.26 |
| Ag1 | 0.62 | 0.047 0.109 0.362 | 0.51 | Cl6 | 2.09 |
| Sn6 | 0.61 | 0.922 0.547 0.175 | 1.48 | Au1 | 2.19 |
| Sn5 | 0.60 | 0.688 0.344 0.950 | 1.48 | Au1 | 2.33 |

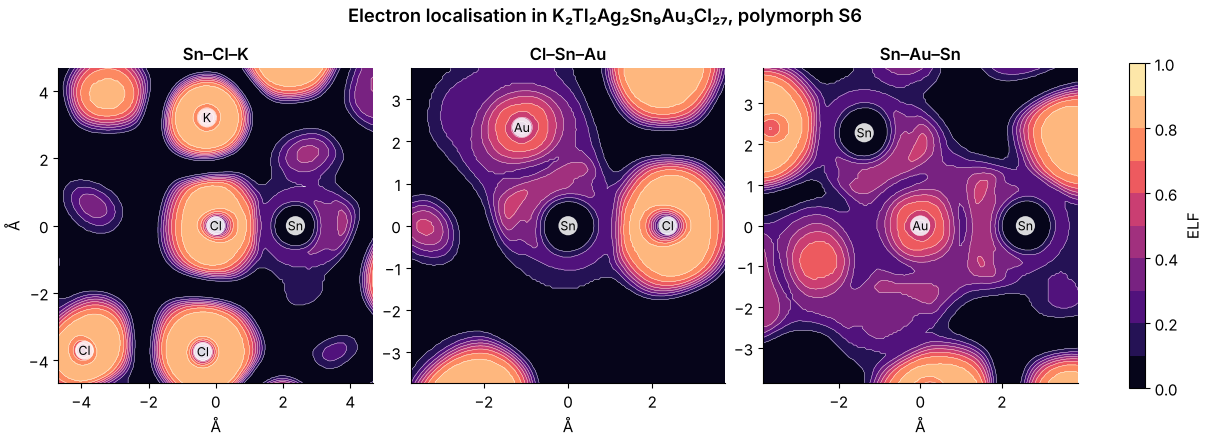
The electron localisation function of the valence electrons in planes through Sn–Cl–K, Cl–Sn–Au and Sn–Au–Sn. Atoms within 0.35 Å of a plane are labelled, and values inside their cores mean nothing. Any specks or ragged edges where the density is low are numerical noise.

VASP averages an electron's electrostatic energy in the smooth density over a small sphere round each nucleus. Between atoms of one element, a lower energy tends to bind the core electrons more tightly. It isn't a core level, which also feels exchange and correlation, and the true shape of the atom's own shells inside its sphere. So calculated core levels can split by more or less. These are VASP's values in eV, with the atoms in order of atomic number.

```
 average (electrostatic) potential at core
       1-151.3714       2-151.6401       3-151.4139       4-151.6067       5-151.7392
       6-151.8659       7-151.4691       8-151.5005       9-151.6108      10-151.6531
      11-151.6342      12-151.6750      13-151.3031      14-151.5347      15-151.4023
      16-151.4974      17-151.7548      18-151.7739      19-151.4251      20-151.6583
      21-151.3976      22-151.3214      23-151.5324      24-151.4499      25-151.6164
      26-151.5943      27-151.8845      28 -83.8313      29 -83.7434      30 -95.9680
      31 -95.8929      32 -84.4264      33 -84.6049      34 -84.4885      35 -84.7687
      36 -84.4029      37 -84.5137      38 -84.4557      39 -84.2300      40 -84.5237
      41 -97.8571      42 -97.8435      43 -97.4037      44 -56.1363      45 -56.4101
```

| Site | Energy at the core (eV) | Below the element's mean (eV) | Madelung potential of the Bader charges (V) | Of the nominal charges (V) |
| --- | --- | --- | --- | --- |
| K1 | -83.831 | +0.04 | -6.95 | -9.88 |
| K2 | -83.743 | -0.04 | -7.46 | -11.65 |
| Tl1 | -56.136 | -0.14 | -7.12 | -10.97 |
| Tl2 | -56.410 | +0.14 | -6.55 | -10.15 |
| Ag1 | -95.968 | +0.04 | -6.67 | -12.00 |
| Ag2 | -95.893 | -0.04 | -7.03 | -11.95 |
| Sn1 | -84.426 | -0.06 | -9.85 | -11.06 |
| Sn2 | -84.605 | +0.11 | -10.39 | -11.48 |
| Sn3 | -84.489 | 0.00 | -11.27 | -14.23 |
| Sn4 | -84.769 | +0.28 | -10.97 | -11.22 |
| Sn5 | -84.403 | -0.09 | -9.27 | -9.38 |
| Sn6 | -84.514 | +0.02 | -9.04 | -9.55 |
| Sn7 | -84.456 | -0.03 | -10.73 | -12.57 |
| Sn8 | -84.230 | -0.26 | -9.37 | -14.69 |
| Sn9 | -84.524 | +0.03 | -11.40 | -14.54 |
| Au1 | -97.857 | +0.16 | +10.26 | +7.55 |
| Au2 | -97.844 | +0.14 | +6.92 | +4.84 |
| Au3 | -97.404 | -0.30 | +4.07 | +2.48 |
| Cl1 | -151.371 | -0.20 | +5.94 | +8.24 |
| Cl2 | -151.640 | +0.07 | +6.47 | +10.67 |
| Cl3 | -151.414 | -0.15 | +5.28 | +7.59 |
| Cl4 | -151.607 | +0.04 | +5.63 | +9.88 |
| Cl5 | -151.739 | +0.17 | +6.61 | +11.04 |
| Cl6 | -151.866 | +0.30 | +4.31 | +6.37 |
| Cl7 | -151.469 | -0.10 | +4.41 | +6.92 |
| Cl8 | -151.500 | -0.07 | +4.91 | +5.11 |
| Cl9 | -151.611 | +0.04 | +5.05 | +6.28 |
| Cl10 | -151.653 | +0.09 | +4.97 | +6.35 |
| Cl11 | -151.634 | +0.07 | +5.67 | +7.78 |
| Cl12 | -151.675 | +0.11 | +4.44 | +5.52 |
| Cl13 | -151.303 | -0.26 | +3.72 | +4.32 |
| Cl14 | -151.535 | -0.03 | +5.56 | +9.85 |
| Cl15 | -151.402 | -0.17 | +4.95 | +8.88 |
| Cl16 | -151.497 | -0.07 | +5.48 | +8.12 |
| Cl17 | -151.755 | +0.19 | +5.47 | +12.85 |
| Cl18 | -151.774 | +0.21 | +6.92 | +11.83 |
| Cl19 | -151.425 | -0.14 | +5.16 | +8.33 |
| Cl20 | -151.658 | +0.09 | +4.34 | +6.23 |
| Cl21 | -151.398 | -0.17 | +4.92 | +6.41 |
| Cl22 | -151.321 | -0.25 | +4.00 | +5.77 |
| Cl23 | -151.532 | -0.04 | +3.99 | +5.06 |
| Cl24 | -151.450 | -0.12 | +5.63 | +7.72 |
| Cl25 | -151.616 | +0.05 | +5.69 | +8.95 |
| Cl26 | -151.594 | +0.03 | +4.43 | +4.69 |
| Cl27 | -151.885 | +0.32 | +4.32 | +5.99 |

The Madelung potentials are Ewald sums over point charges at the other nuclei. A higher one binds electrons more tightly, but it leaves out the atom's own charge and the shapes of its neighbours, so it need not follow small shifts. Their energy, E = ½ Σ qV, is -2.91 eV per atom with the Bader charges and -5.29 with the nominal ones.

## Elastic constants of K2Tl2Ag2Sn9Au3Cl27, polymorph S6

The elastic tensor says how hard the crystal is to deform in each way, and so whether it is mechanically stable, how stiff a polycrystal or a film of it would be, and how fast sound travels in it. It is found here by straining the cell a little, relaxing the atoms and reading the stress.

### The set-up

The calculations are in VASP, with the projector augmented-wave method, plane waves up to 600 eV and r²SCAN+rVV10. The cell has 45 atoms, and its k-mesh is 2×2×2, centred on Γ. There is no spin polarisation or spin–orbit coupling. Every distorted cell keeps that mesh and the same Fourier grids, of which the finer is 150×160×192, so that the errors of the grids cancel between cells. VASP calculates one fixed geometry at a time, which is called a point, and a quasi-Newton optimiser outside it moves the atoms between points, with a first guess at the curvatures that it corrects as it goes. The first point of a run starts from rough orbitals in PBE.

These settings move the minimum a little, so the cell was relaxed again, from where an earlier relaxation had ended, and then the atoms alone. The points' volumes were 1301.80, 1328.00, 1304.47, 1307.17, 1315.58, 1315.58, 1289.43, 1299.45, 1302.15, 1306.98, 1304.51, 1300.23, 1299.98, 1303.10, 1302.99, 1302.69, 1302.86, 1302.86, 1329.09, 1304.66, 1305.93, 1305.93, 1305.93, 1305.93, 1305.93, 1305.93, 1305.93, 1305.93, 1305.93, 1305.93, 1305.93, 1305.93, 1305.93, 1305.93, 1305.93, 1305.93, 1305.93, 1305.93, 1305.93, 1305.93, 1305.93, 1305.93, 1305.93, 1305.93, 1305.93, 1305.93, 1305.93, 1305.93, 1305.93, 1305.93, 1305.93, 1305.93, 1305.93, 1305.93, 1305.93, 1305.93, 1305.93, 1305.93, 1305.93, 1305.93, 1305.93 and 1305.93 Å³. The second is a deliberate change, which tests the stress against the energy. A soft crystal's stress depends strongly on where its atoms sit, so the limit on forces is 3 meV/Å, or 6 after eight points. A relaxation that never meets its limits ends by calculating its best geometry again. VASP's input for the last of these points was:

```
ENCUT = 600
PREC = Normal
LASPH = True
GGA_COMPAT = False
LMAXMIX = 6
LREAL = False
ISIF = 2
ALGO = Normal
EDIFF = 2.25e-06
NELM = 100
NELMIN = 14
NBANDS = 270
ISMEAR = 0
SIGMA = 0.03
NGXF = 150
NGYF = 160
NGZF = 192
NGX = 64
NGY = 72
NGZ = 80
AMIX = 0.4
AMIX_MAG = 0.6
BMIX_MAG = 0.3
AMIN = 0.1
METAGGA = R2SCAN
LUSE_VDW = True
IVDW_NL = 2
BPARAM = 11.95
CPARAM = 0.0093
```

The run was last resumed at point 51, which starts the electrons afresh. There they settled in these cycles, whose columns are the step, the energy in eV, its change, the change of the band energy, the number of evaluations, and the residuals of the orbitals and of the density:

```
DAV:   1    -0.732349668425E+03   -0.73235E+03   -0.95955E+00  7464   0.277E+01    0.743E+00
DAV:   2    -0.732280261417E+03    0.69407E-01   -0.24621E+00  8584   0.128E+01    0.416E+00
DAV:   3    -0.732248606129E+03    0.31655E-01   -0.56640E-01  8272   0.708E+00    0.156E+00
DAV:   4    -0.732277226617E+03   -0.28620E-01   -0.27899E-01  8608   0.342E+00    0.105E+00
DAV:   5    -0.732277359143E+03   -0.13253E-03   -0.31518E-02  8624   0.143E+00    0.405E-01
DAV:   6    -0.732275606733E+03    0.17524E-02   -0.81900E-03  8624   0.836E-01    0.177E-01
DAV:   7    -0.732275942437E+03   -0.33570E-03   -0.42922E-03  8656   0.453E-01    0.134E-01
DAV:   8    -0.732275839535E+03    0.10290E-03   -0.46404E-04  7528   0.240E-01    0.614E-02
DAV:   9    -0.732275855195E+03   -0.15660E-04   -0.28067E-04  7920   0.102E-01    0.246E-02
DAV:  10    -0.732275822090E+03    0.33105E-04   -0.53146E-05  7008   0.646E-02    0.185E-02
DAV:  11    -0.732275835460E+03   -0.13370E-04   -0.84592E-06  3984   0.293E-02    0.109E-02
DAV:  12    -0.732275804139E+03    0.31320E-04   -0.56908E-06  3752   0.262E-02    0.322E-03
DAV:  13    -0.732275811055E+03   -0.69156E-05   -0.27694E-06  3328   0.226E-02    0.152E-03
DAV:  14    -0.732275814200E+03   -0.31450E-05   -0.19976E-06  3232   0.178E-02    0.106E-03
DAV:  15    -0.732275814562E+03   -0.36227E-06   -0.16912E-06  3136   0.171E-02
```

For each point the next listing has VASP's last cycle, its energy in eV and its stress, and then the largest force. The stress is in kbar, in the order xx, yy, zz, xy, yz, zx, and is positive in compression. Below, stresses are multiplied by −0.1, to be in GPa and positive in tension, and are put in the order xx, yy, zz, yz, xz, xy.

```
point 1
DAV:  18    -0.732270816056E+03    0.13475E-05   -0.26406E-06  3176   0.174E-02
   1 F= -.73227082E+03 E0= -.73227082E+03  d E =-.876576E-32
  in kB      -0.62339    -0.64276    -0.66904     0.01657     0.07947     0.03560
  largest force 49.9 meV/Å
point 2
DAV:  20    -0.732252612048E+03    0.81099E-06   -0.26422E-06  2776   0.208E-02
   1 F= -.73225261E+03 E0= -.73225261E+03  d E =-.431996E-24
  in kB      -3.23007    -3.27445    -3.21033     0.04968     0.06925     0.05417
  largest force 49.1 meV/Å
point 3
DAV:  15    -0.732274360436E+03    0.97680E-06   -0.81134E-06  4184   0.309E-02
   1 F= -.73227436E+03 E0= -.73227436E+03  d E =-.214040E-20
  in kB      -0.80182    -0.71447    -0.81644    -0.01947     0.03905    -0.03817
  largest force 18.1 meV/Å
point 4
DAV:  20    -0.732274230632E+03    0.63208E-06   -0.20830E-06  2608   0.183E-02
   1 F= -.73227423E+03 E0= -.73227423E+03  d E =-.207829E-17
  in kB      -0.89536    -0.78988    -0.87282    -0.02228    -0.01439    -0.02307
  largest force 343.4 meV/Å
point 5
DAV:  50    -0.732257852473E+03   -0.89974E-07   -0.15473E-06  2392   0.167E-02
   1 F= -.73225785E+03 E0= -.73225785E+03  d E =-.227441E-17
  in kB      -1.88827    -2.04010    -1.88920    -0.11981    -0.21439    -0.05336
  largest force 324.2 meV/Å
point 6
DAV:  12    -0.732257626372E+03    0.16923E-05   -0.78654E-06  4096   0.387E-02
   1 F= -.73225763E+03 E0= -.73225763E+03  d E =-.392582E-36
  in kB      -1.87378    -2.03008    -1.87671    -0.08683    -0.19727    -0.04211
  largest force 103.9 meV/Å
point 7
DAV:  21    -0.732251505261E+03    0.15309E-05   -0.12611E-06  2752   0.157E-02
   1 F= -.73225151E+03 E0= -.73225151E+03  d E =-.102077E-36
  in kB       0.41787     0.27947     0.41712    -0.13920    -0.22122    -0.06872
  largest force 140.2 meV/Å
point 8
DAV:  27    -0.732267229328E+03    0.11244E-05   -0.18683E-05  5272   0.235E-02
   1 F= -.73226723E+03 E0= -.73226723E+03  d E =-.281677E-18
  in kB       0.04550     0.03494     0.22216     0.03250    -0.06449     0.01608
  largest force 95.5 meV/Å
point 9
DAV:  50    -0.732275393044E+03   -0.15800E-05   -0.12608E-06  2368   0.142E-02
   1 F= -.73227539E+03 E0= -.73227539E+03  d E =-.559051E-13
  in kB      -0.91383    -0.96706    -1.05041     0.02985     0.06201    -0.03727
  largest force 327.7 meV/Å
point 10
DAV:  38    -0.732240299963E+03    0.15849E-05   -0.10035E-05  3280   0.212E-02
   1 F= -.73224030E+03 E0= -.73224030E+03  d E =-.466498-124
  in kB      -1.46142    -1.49780    -1.87812    -0.10593     0.21870    -0.18419
  largest force 184.3 meV/Å
point 11
DAV:  27    -0.732266427245E+03    0.11588E-05   -0.34863E-06  2904   0.219E-02
   1 F= -.73226643E+03 E0= -.73226643E+03  d E =-.126935E-10
  in kB      -0.89898    -0.85753    -1.13805     0.05941     0.02518    -0.01782
  largest force 319.3 meV/Å
point 12
DAV:  35    -0.732259147078E+03   -0.68924E-06   -0.40801E-06  3256   0.260E-02
   1 F= -.73225915E+03 E0= -.73225915E+03  d E =-.324219E-11
  in kB      -0.38764    -0.36695    -0.18690     0.16473    -0.21938     0.21644
  largest force 120.7 meV/Å
point 13
DAV:  21    -0.732272566795E+03    0.15202E-05   -0.29030E-06  2800   0.169E-02
   1 F= -.73227257E+03 E0= -.73227257E+03  d E =-.795774E-12
  in kB      -0.07121    -0.02835     0.03684    -0.00665    -0.05653     0.08492
  largest force 50.2 meV/Å
point 14
DAV:  24    -0.732274940154E+03   -0.45791E-06   -0.15186E-05  4560   0.293E-02
   1 F= -.73227494E+03 E0= -.73227494E+03  d E =-.140926E-11
  in kB      -0.57810    -0.59236    -0.60227     0.03069     0.02013    -0.01305
  largest force 29.6 meV/Å
point 15
DAV:  17    -0.732275343481E+03    0.97774E-06   -0.71451E-06  3888   0.252E-02
   1 F= -.73227534E+03 E0= -.73227534E+03  d E =-.421188E-11
  in kB      -0.25359    -0.23270    -0.29655    -0.00639     0.02689    -0.01365
  largest force 188.0 meV/Å
point 16
DAV:  44    -0.732263023739E+03    0.13908E-05   -0.45284E-06  2888   0.252E-02
   1 F= -.73226302E+03 E0= -.73226302E+03  d E =-.113841-117
  in kB      -0.37151    -0.22101    -0.06859    -0.12756    -0.20667     0.03498
  largest force 84.2 meV/Å
point 17
DAV:  35    -0.732275066975E+03   -0.21024E-05   -0.90582E-06  3744   0.203E-02
   1 F= -.73227507E+03 E0= -.73227507E+03  d E =-.648416E-11
  in kB      -0.56835    -0.58298    -0.53257    -0.00933    -0.01911    -0.00967
  largest force 104.4 meV/Å
point 18
DAV:  14    -0.732275040442E+03   -0.96054E-06   -0.21521E-06  3136   0.221E-02
   1 F= -.73227504E+03 E0= -.73227504E+03  d E =-.960908E-20
  in kB      -0.55353    -0.56415    -0.52498    -0.00802    -0.00930     0.00135
  largest force 21.1 meV/Å
point 19
DAV:  22    -0.732254794778E+03   -0.89801E-06   -0.22277E-06  2752   0.202E-02
   1 F= -.73225479E+03 E0= -.73225479E+03  d E =-.239601E-32
  in kB      -3.37780    -3.35345    -3.26196     0.03593     0.01093     0.02507
  largest force 29.8 meV/Å
point 20
DAV:  20    -0.732275365076E+03    0.14624E-06   -0.25861E-06  2864   0.185E-02
   1 F= -.73227537E+03 E0= -.73227537E+03  d E =-.111742E-30
  in kB      -0.67545    -0.66439    -0.66515    -0.00470    -0.00869    -0.01654
  largest force 29.6 meV/Å
point 21
DAV:  29    -0.732275734262E+03    0.16076E-05   -0.91760E-06  3600   0.244E-02
   1 F= -.73227573E+03 E0= -.73227573E+03  d E =-.266375E-27
  in kB      -0.96940    -0.96750    -0.97338     0.00495     0.00529    -0.00491
  largest force 10.1 meV/Å
point 22
DAV:   5    -0.732275734254E+03   -0.11327E-06   -0.12204E-06  2368   0.134E-02
   1 F= -.73227573E+03 E0= -.73227573E+03  d E =-.117852E-26
  in kB      -0.89374    -0.89386    -0.90040     0.00622     0.00382    -0.00241
  largest force 13.1 meV/Å
point 23
DAV:  21    -0.732275555634E+03    0.10481E-05   -0.87333E-06  4168   0.232E-02
   1 F= -.73227556E+03 E0= -.73227556E+03  d E =-.137940E-23
  in kB      -0.96941    -0.88729    -0.89357    -0.02673     0.00699     0.02730
  largest force 8.6 meV/Å
point 24
DAV:  18    -0.732275832405E+03   -0.12717E-05   -0.21588E-05  5584   0.307E-02
   1 F= -.73227583E+03 E0= -.73227583E+03  d E =-.309586E-20
  in kB      -0.94039    -0.90890    -0.89406    -0.00706     0.00685     0.01061
  largest force 16.6 meV/Å
point 25
DAV:  17    -0.732275783077E+03    0.15327E-05   -0.88642E-06  3888   0.292E-02
   1 F= -.73227578E+03 E0= -.73227578E+03  d E =-.675964E-17
  in kB      -0.92509    -0.85549    -0.84067     0.00413     0.01799     0.00059
  largest force 17.9 meV/Å
point 26
DAV:  15    -0.732275735790E+03   -0.13328E-05   -0.86079E-06  3832   0.181E-02
   1 F= -.73227574E+03 E0= -.73227574E+03  d E =-.359286E-41
  in kB      -0.88535    -0.88889    -0.89377     0.00556     0.00578    -0.00329
  largest force 9.4 meV/Å
point 27
DAV:  16    -0.732275821374E+03   -0.18149E-05   -0.46228E-06  3512   0.267E-02
   1 F= -.73227582E+03 E0= -.73227582E+03  d E =-.262069E-20
  in kB      -0.87547    -0.81093    -0.79349     0.00297     0.01268     0.01538
  largest force 33.4 meV/Å
point 28
DAV:  20    -0.732275724345E+03   -0.72151E-06   -0.39126E-06  3176   0.212E-02
   1 F= -.73227572E+03 E0= -.73227572E+03  d E =-.204225E-33
  in kB      -0.85732    -0.76985    -0.71776    -0.00863     0.00497     0.02297
  largest force 34.5 meV/Å
point 29
DAV:  32    -0.732275640610E+03    0.14725E-05   -0.44684E-06  3376   0.239E-02
   1 F= -.73227564E+03 E0= -.73227564E+03  d E =-.114108E-20
  in kB      -0.92391    -0.91144    -0.87786    -0.00957    -0.00754    -0.01160
  largest force 26.5 meV/Å
point 30
DAV:  18    -0.732275782701E+03    0.12538E-05   -0.11306E-05  3816   0.250E-02
   1 F= -.73227578E+03 E0= -.73227578E+03  d E =-.331449E-16
  in kB      -0.88525    -0.79994    -0.76088    -0.01596     0.00447     0.01043
  largest force 12.3 meV/Å
point 31
DAV:  17    -0.732275752000E+03   -0.19129E-05   -0.58548E-06  3136   0.225E-02
   1 F= -.73227575E+03 E0= -.73227575E+03  d E =-.126216E-13
  in kB      -0.92179    -0.83989    -0.80960     0.00059    -0.00687    -0.00969
  largest force 77.4 meV/Å
point 32
DAV:  18    -0.732275530525E+03   -0.15012E-05   -0.12308E-05  4136   0.265E-02
   1 F= -.73227553E+03 E0= -.73227553E+03  d E =-.145285E-11
  in kB      -0.81285    -0.77715    -0.75940     0.01014    -0.01886    -0.03970
  largest force 129.4 meV/Å
point 33
DAV:  15    -0.732275735790E+03   -0.13335E-05   -0.86080E-06  3832   0.181E-02
   1 F= -.73227574E+03 E0= -.73227574E+03  d E =-.359286E-41
  in kB      -0.88535    -0.88889    -0.89377     0.00556     0.00578    -0.00329
  largest force 9.4 meV/Å
point 34
DAV:  16    -0.732275821374E+03   -0.18161E-05   -0.46217E-06  3512   0.267E-02
   1 F= -.73227582E+03 E0= -.73227582E+03  d E =-.262072E-20
  in kB      -0.87547    -0.81092    -0.79349     0.00297     0.01268     0.01538
  largest force 33.4 meV/Å
point 35
DAV:  20    -0.732275724431E+03   -0.91596E-06   -0.41687E-06  3272   0.217E-02
   1 F= -.73227572E+03 E0= -.73227572E+03  d E =-.203051E-33
  in kB      -0.85708    -0.76956    -0.71757    -0.00868     0.00481     0.02307
  largest force 36.0 meV/Å
point 36
DAV:  26    -0.732275584948E+03   -0.52293E-06   -0.10697E-06  2368   0.139E-02
   1 F= -.73227558E+03 E0= -.73227558E+03  d E =-.147699E-22
  in kB      -0.68533    -0.69921    -0.66189     0.00044    -0.01053    -0.02026
  largest force 155.4 meV/Å
point 37
DAV:  15    -0.732275811130E+03   -0.11996E-05   -0.29698E-06  3080   0.202E-02
   1 F= -.73227581E+03 E0= -.73227581E+03  d E =-.375111E-18
  in kB      -0.93547    -0.87255    -0.83245    -0.03102     0.00121    -0.00108
  largest force 5.6 meV/Å
point 38
DAV:  16    -0.732275717774E+03   -0.71585E-06   -0.11422E-05  4128   0.305E-02
   1 F= -.73227572E+03 E0= -.73227572E+03  d E =-.723596E-15
  in kB      -0.90208    -0.91372    -0.86167    -0.03181    -0.00082    -0.00843
  largest force 19.9 meV/Å
point 39
DAV:  16    -0.732275805174E+03   -0.13115E-05   -0.13633E-05  4584   0.260E-02
   1 F= -.73227581E+03 E0= -.73227581E+03  d E =-.102477E-12
  in kB      -0.91601    -0.88178    -0.84356    -0.02930    -0.00265     0.00788
  largest force 7.4 meV/Å
point 40
DAV:  14    -0.732275641471E+03   -0.53243E-06   -0.42527E-06  3088   0.261E-02
   1 F= -.73227564E+03 E0= -.73227564E+03  d E =-.197915E-11
  in kB      -0.94366    -0.90352    -0.87496    -0.01922    -0.02762     0.02803
  largest force 13.8 meV/Å
point 41
DAV:  17    -0.732275823313E+03   -0.13496E-05   -0.96370E-06  3776   0.295E-02
   1 F= -.73227582E+03 E0= -.73227582E+03  d E =-.266187E-11
  in kB      -0.90699    -0.85764    -0.81919    -0.01365    -0.00583     0.00799
  largest force 7.1 meV/Å
point 42
DAV:  15    -0.732275763705E+03    0.20422E-05   -0.27511E-06  2656   0.228E-02
   1 F= -.73227576E+03 E0= -.73227576E+03  d E =-.290076E-11
  in kB      -0.93005    -0.82131    -0.79642     0.02437    -0.01637     0.00836
  largest force 33.0 meV/Å
point 43
DAV:  15    -0.732275811739E+03    0.65971E-07   -0.76235E-06  3984   0.336E-02
   1 F= -.73227581E+03 E0= -.73227581E+03  d E =-.452545E-41
  in kB      -0.91970    -0.85628    -0.82017    -0.03127    -0.00038    -0.00037
  largest force 6.6 meV/Å
point 44
DAV:  14    -0.732275854003E+03   -0.89277E-06   -0.75782E-06  3928   0.234E-02
   1 F= -.73227585E+03 E0= -.73227585E+03  d E =-.488420E-25
  in kB      -0.91427    -0.86573    -0.84623     0.00220     0.00334    -0.02237
  largest force 12.9 meV/Å
point 45
DAV:  19    -0.732273203616E+03   -0.18995E-05   -0.10620E-05  4120   0.252E-02
   1 F= -.73227320E+03 E0= -.73227320E+03  d E =-.120551E-15
  in kB      -0.85644    -0.83944    -0.81403     0.21513    -0.00283    -0.03853
  largest force 34.6 meV/Å
point 46
DAV:  20    -0.732275677568E+03   -0.22034E-05   -0.58529E-06  3680   0.261E-02
   1 F= -.73227568E+03 E0= -.73227568E+03  d E =-.513394E-13
  in kB      -0.87689    -0.82826    -0.80352     0.06809     0.01064    -0.00619
  largest force 65.4 meV/Å
point 47
DAV:  16    -0.732275825045E+03    0.57873E-07   -0.65225E-06  3368   0.220E-02
   1 F= -.73227583E+03 E0= -.73227583E+03  d E =-.139362E-12
  in kB      -0.91041    -0.85887    -0.83171     0.02098     0.00563    -0.00918
  largest force 25.4 meV/Å
point 48
DAV:  18    -0.732275710774E+03   -0.13099E-05   -0.32483E-06  2592   0.260E-02
   1 F= -.73227571E+03 E0= -.73227571E+03  d E =-.552542E-12
  in kB      -0.91356    -0.84585    -0.83081     0.01075    -0.00032    -0.02111
  largest force 17.2 meV/Å
point 49
DAV:  14    -0.732275843297E+03    0.17312E-05   -0.11670E-06  2560   0.160E-02
   1 F= -.73227584E+03 E0= -.73227584E+03  d E =-.384969E-12
  in kB      -0.93816    -0.88010    -0.85742     0.01226     0.00128    -0.01791
  largest force 9.3 meV/Å
point 50
DAV:  21    -0.732275837583E+03   -0.12816E-05   -0.24121E-06  2928   0.218E-02
   1 F= -.73227584E+03 E0= -.73227584E+03  d E =-.508629E-12
  in kB      -1.03157    -0.98405    -0.92169    -0.00700     0.00374     0.00081
  largest force 67.0 meV/Å
point 51
DAV:  15    -0.732275814562E+03   -0.36227E-06   -0.16912E-06  3136   0.171E-02
   1 F= -.73227581E+03 E0= -.73227581E+03  d E =-.826803E-20
  in kB      -0.94228    -0.87608    -0.84497    -0.03019     0.00137     0.00065
  largest force 7.0 meV/Å
point 52
DAV:  14    -0.732275851692E+03   -0.39428E-06   -0.48615E-06  3488   0.205E-02
   1 F= -.73227585E+03 E0= -.73227585E+03  d E =-.638436E-23
  in kB      -0.91622    -0.85736    -0.83048    -0.00411     0.00868    -0.00009
  largest force 54.4 meV/Å
point 53
DAV:  15    -0.732275725252E+03    0.32242E-06   -0.36861E-06  3376   0.222E-02
   1 F= -.73227573E+03 E0= -.73227573E+03  d E =-.221053E-14
  in kB      -0.92922    -0.87371    -0.83638     0.00463     0.00073     0.01327
  largest force 49.5 meV/Å
point 54
DAV:  17    -0.732275742618E+03   -0.17995E-05   -0.81246E-06  3672   0.226E-02
   1 F= -.73227574E+03 E0= -.73227574E+03  d E =-.229977E-13
  in kB      -0.87362    -0.85776    -0.79843    -0.02705    -0.02305     0.00252
  largest force 20.6 meV/Å
point 55
DAV:  17    -0.732275826067E+03    0.18996E-05   -0.12463E-05  3696   0.239E-02
   1 F= -.73227583E+03 E0= -.73227583E+03  d E =-.586439E-13
  in kB      -0.92094    -0.84262    -0.85051     0.01726    -0.01644    -0.00263
  largest force 6.2 meV/Å
point 56
DAV:  17    -0.732275293297E+03    0.93690E-06   -0.15636E-06  2608   0.166E-02
   1 F= -.73227529E+03 E0= -.73227529E+03  d E =-.231578E-12
  in kB      -0.95929    -0.84445    -0.88911     0.03314     0.02133    -0.01938
  largest force 12.4 meV/Å
point 57
DAV:  17    -0.732275810271E+03    0.16589E-05   -0.19251E-05  4928   0.309E-02
   1 F= -.73227581E+03 E0= -.73227581E+03  d E =-.255832E-12
  in kB      -0.94342    -0.86973    -0.86148     0.01573    -0.00241    -0.00580
  largest force 17.3 meV/Å
point 58
DAV:  16    -0.732275800119E+03   -0.84972E-06   -0.65907E-06  3384   0.258E-02
   1 F= -.73227580E+03 E0= -.73227580E+03  d E =-.210307E-12
  in kB      -0.93201    -0.87691    -0.83278     0.02025     0.01682    -0.00515
  largest force 10.9 meV/Å
point 59
DAV:  21    -0.732275762214E+03   -0.69961E-06   -0.21341E-06  2704   0.184E-02
   1 F= -.73227576E+03 E0= -.73227576E+03  d E =-.800124E-12
  in kB      -0.90574    -0.82607    -0.82713    -0.02426    -0.01327    -0.01166
  largest force 114.9 meV/Å
point 60
DAV:  31    -0.732275244490E+03   -0.70837E-06   -0.82811E-06  3832   0.226E-02
   1 F= -.73227524E+03 E0= -.73227524E+03  d E =-.339124E-11
  in kB      -1.14711    -0.98321    -1.11929    -0.04786    -0.04154    -0.02132
  largest force 120.8 meV/Å
point 61
DAV:  19    -0.732275827146E+03   -0.10572E-05   -0.62914E-06  3632   0.202E-02
   1 F= -.73227583E+03 E0= -.73227583E+03  d E =-.153089E-11
  in kB      -0.90212    -0.82367    -0.83625     0.01792    -0.01657    -0.00537
  largest force 32.8 meV/Å
point 62
DAV:  14    -0.732275827219E+03   -0.14319E-07   -0.15126E-07  2368   0.537E-03
   1 F= -.73227583E+03 E0= -.73227583E+03  d E =-.186017E-11
  in kB      -0.91176    -0.83419    -0.84566     0.01815    -0.01680    -0.00501
  largest force 3.8 meV/Å
```

The last point's cell, and its atoms' positions in Å and forces in eV/Å, follow. The atoms are in the order 27 Cl, 2 K, 2 Ag, 9 Sn, 3 Au and 2 Tl.

```
  volume of cell :     1305.93
      direct lattice vectors                 reciprocal lattice vectors
    10.218925700 -0.013724900 -0.013369100     0.097892640  0.017738596  0.008538889
    -1.892849000 10.436614500  0.019334400     0.000166359  0.095793299  0.028817138
    -0.400649800 -3.682154200 12.242449100     0.000106639 -0.000131915  0.081646817

 POSITION                                       TOTAL-FORCE (eV/Angst)
 -----------------------------------------------------------------------------------
      5.20456     -2.61724     11.50088         0.000440     -0.000662     -0.000441
      6.19437      5.79270     11.29180        -0.000817      0.000184      0.000022
      7.07018     -0.23644      2.19262        -0.000745     -0.001021     -0.000396
      5.26337      2.90162      2.97716         0.000414      0.000522      0.001162
      9.07995      2.45837      3.80299         0.000261      0.000289      0.000258
      9.16730     -0.14530      6.19690        -0.000086     -0.000796      0.000773
     -0.06312      3.34763      7.02806         0.000975     -0.000374      0.000897
     -0.51473      7.48339      7.00890         0.000261      0.000680     -0.000427
     -0.02256      6.37588     10.43541         0.000538     -0.000340      0.000353
      3.46463      5.37466      5.14039         0.000363      0.000260      0.000683
      4.96872      7.37555      7.55854        -0.000669      0.000356     -0.000638
      2.65589      4.98861      8.67322         0.000111     -0.000016      0.000154
      2.30367      0.47943      7.70807        -0.000030      0.000736     -0.000507
      6.28833     -0.05548      8.46629        -0.000295      0.000172     -0.000294
      4.54901      2.30140     10.24511        -0.000243      0.000511      0.000131
      5.45691      6.35071      1.76910        -0.000280     -0.000008      0.000348
      8.08171      2.76117      9.83396        -0.000008     -0.000301      0.000136
      7.22794      5.27619      4.76568        -0.000507      0.000600     -0.000751
      9.56419     -1.66369      9.64204        -0.000001      0.000256     -0.000885
      2.35254     -0.58443     11.91706        -0.000908     -0.000179     -0.000888
      1.67382      5.63439      2.01571         0.000506      0.000160     -0.000828
      1.05400      2.51181     10.79934         0.000013      0.001345      0.000847
      1.53470      9.34707      1.79805        -0.000375     -0.000173      0.000069
     -1.43745      7.91993      3.21858        -0.000004     -0.001164      0.000225
      0.45081      0.50953      1.32442        -0.000642     -0.000367      0.000916
      4.37506     -1.23037      5.36447         0.000267      0.000134     -0.000495
      2.34590      1.62295      4.22230         0.000334     -0.000215      0.000489
      0.27429      5.49254      4.75091         0.000435      0.002759      0.002461
      3.90284     -2.15954      8.68638         0.002169     -0.000003     -0.003114
      0.43869     -0.09878      4.07816        -0.000530     -0.000374      0.000443
      3.78747      1.40011      1.36432         0.003043      0.001128      0.000200
      7.95702      1.07256      0.31830        -0.000622     -0.001456     -0.000386
      8.27934      2.14212      6.09881        -0.001627     -0.000883     -0.000680
     -1.87778      6.65152      8.85646        -0.000668      0.000542      0.000517
      4.57127      5.01533      7.25464        -0.001902      0.001787     -0.000660
      6.53797      1.01174     10.63395         0.000031      0.000278     -0.000767
      6.98798      4.53726      2.40392         0.001147      0.000604     -0.000017
      0.79045      4.47289      0.07734        -0.000299      0.002402     -0.000306
     -0.67585      8.57300      0.79436         0.002367     -0.002582      0.000797
      3.87475      1.03575      6.02482        -0.000716      0.000850      0.000682
      8.50097      3.72280      0.35737         0.000738     -0.001954      0.000918
      5.74705      2.66334      6.72995        -0.001647     -0.000967     -0.000542
      7.02246      4.50229      8.19539        -0.000027     -0.000709     -0.000595
      3.26591      4.51302     12.02009         0.000391     -0.000312      0.001262
      5.52654      8.05218      4.44551        -0.001157     -0.001700     -0.001126
 -----------------------------------------------------------------------------------
    total drift:                                0.004138     -0.003741     -0.001039
```

This is the unstrained structure of polymorph S6. Reduced by its symmetry, with the conventional cell in Å and degrees and one atom of each site, it is:

```
P1; a 10.219, b 10.607, c 12.790, α 106.0, β 91.8, γ 100.4
K 0.165 0.663 0.387
K 0.418 0.044 0.710
Tl 0.502 0.779 0.981
Tl 0.722 0.900 0.362
Ag 0.076 0.108 0.333
Ag 0.407 0.174 0.112
Sn 0.801 0.113 0.027
Sn 0.901 0.382 0.499
Sn 0.010 0.892 0.722
Sn 0.598 0.690 0.592
Sn 0.749 0.404 0.869
Sn 0.785 0.505 0.196
Sn 0.157 0.431 0.006
Sn 0.093 0.844 0.064
Sn 0.449 0.273 0.492
Au 0.901 0.368 0.030
Au 0.667 0.450 0.550
Au 0.837 0.669 0.669
Cl 0.561 0.082 0.940
Cl 0.806 0.881 0.922
Cl 0.707 0.042 0.180
Cl 0.592 0.365 0.243
Cl 0.965 0.347 0.311
Cl 0.948 0.166 0.507
Cl 0.113 0.523 0.573
Cl 0.142 0.919 0.571
Cl 0.200 0.911 0.851
Cl 0.478 0.664 0.419
Cl 0.682 0.925 0.617
Cl 0.423 0.728 0.708
Cl 0.300 0.268 0.630
Cl 0.687 0.240 0.692
Cl 0.574 0.516 0.837
Cl 0.662 0.660 0.144
Cl 0.924 0.549 0.803
Cl 0.842 0.644 0.389
Cl 0.989 0.120 0.788
Cl 0.322 0.288 0.973
Cl 0.281 0.598 0.164
Cl 0.240 0.552 0.882
Cl 0.331 0.947 0.146
Cl 0.027 0.851 0.262
Cl 0.064 0.087 0.108
Cl 0.452 0.037 0.439
Cl 0.294 0.278 0.345
K has 7 or 8 Cl at 3.08–3.48 Å; Tl has 8 Cl at 3.11–3.50 Å; Ag has 4 or 5 Cl at 2.55–3.03 Å; Sn has 3 Cl at 2.37–2.62 Å; Au has 1 to 9 Cl at 2.62–4.40 Å; Sn–Au contacts of 2.58–2.59 Å.
```

Tensors and directions refer to the frame that has x along a and y in the plane of a and b. In it the conventional cell's vectors, in Å, are:

```
a = 10.2189 -0.0137 -0.0134
b = -1.8928 10.4366 0.0193
c = -0.4006 -3.6822 12.2424
```

### The strained cells

Hooke's law in Voigt's notation is σ = C ε, where the indices 1 to 6 stand for xx, yy, zz, yz, xz and xy, and a shear is the engineering strain, twice the tensor's entry. The symmetry of this cell leaves 21 independent constants. Each strain gives six stresses, and 6 strains fix them all. Each is taken with both signs, and half the difference of the two stresses is used, which cancels the stress at rest and the term of second order. In each run the first point has the atoms carried along by the strain, and the later ones relax them at a fixed cell. The last geometry is calculated again, from its own orbitals, since the stress settles later than the energy. The forces' change between such repeats is their noise, and can take them a little over the limit.

Strain 1 is ε₁ = 1%.

```
point 1
DAV:  15    -0.732247722755E+03   -0.11918E-05   -0.15243E-05  4632   0.249E-02
   1 F= -.73224772E+03 E0= -.73224772E+03  d E =-.313734E-35
  in kB      -7.39293    -3.59338    -3.52674    -0.13109    -0.01307    -0.17148
  largest force 156.1 meV/Å
point 2
DAV:  19    -0.732263994164E+03    0.13450E-05   -0.24553E-06  2840   0.242E-02
   1 F= -.73226399E+03 E0= -.73226399E+03  d E =-.126475E-20
  in kB      -3.32438    -2.09457    -1.86346    -0.07556    -0.10352    -0.03706
  largest force 22.2 meV/Å
point 3
DAV:  14    -0.732262818600E+03    0.19920E-05   -0.49002E-06  3704   0.219E-02
   1 F= -.73226282E+03 E0= -.73226282E+03  d E =-.116302E-14
  in kB      -3.23088    -2.30861    -1.77865    -0.18177    -0.21915    -0.05074
  largest force 67.2 meV/Å
point 4
DAV:  15    -0.732264575246E+03    0.53023E-06   -0.17719E-06  2864   0.138E-02
   1 F= -.73226458E+03 E0= -.73226458E+03  d E =-.101090E-12
  in kB      -3.43125    -2.10884    -1.90357    -0.06464    -0.11181    -0.00943
  largest force 15.7 meV/Å
point 5
DAV:  14    -0.732264313047E+03   -0.19145E-05   -0.13232E-05  4584   0.356E-02
   1 F= -.73226431E+03 E0= -.73226431E+03  d E =-.133874E-11
  in kB      -3.44006    -2.23555    -1.95364    -0.13856    -0.14655    -0.02104
  largest force 63.7 meV/Å
point 6
DAV:  14    -0.732264641095E+03    0.80678E-06   -0.15666E-06  2776   0.172E-02
   1 F= -.73226464E+03 E0= -.73226464E+03  d E =-.170302E-11
  in kB      -3.42930    -2.14635    -1.89816    -0.07798    -0.12968    -0.02001
  largest force 22.3 meV/Å
point 7
DAV:  18    -0.732264510900E+03   -0.12037E-06   -0.13515E-06  2368   0.124E-02
   1 F= -.73226451E+03 E0= -.73226451E+03  d E =-.324150E-11
  in kB      -3.41166    -2.17565    -1.90412    -0.10966    -0.14620    -0.03693
  largest force 49.4 meV/Å
point 8
DAV:  15    -0.732264567278E+03    0.72261E-06   -0.53481E-06  3584   0.201E-02
   1 F= -.73226457E+03 E0= -.73226457E+03  d E =-.562140E-11
  in kB      -3.31705    -2.09710    -1.87031    -0.11496    -0.12210    -0.03154
  largest force 17.6 meV/Å
point 9
DAV:  19    -0.732264496779E+03   -0.21359E-05   -0.18466E-06  2560   0.182E-02
   1 F= -.73226450E+03 E0= -.73226450E+03  d E =-.424565E-11
  in kB      -3.31138    -2.08183    -1.86701    -0.09156    -0.09392    -0.01161
  largest force 93.2 meV/Å
point 10
DAV:  18    -0.732265050104E+03   -0.19845E-05   -0.20297E-06  2704   0.146E-02
   1 F= -.73226505E+03 E0= -.73226505E+03  d E =-.947861E-11
  in kB      -3.45752    -2.17825    -1.96258    -0.10334    -0.10166    -0.00212
  largest force 273.0 meV/Å
point 11
DAV:  14    -0.732263251534E+03    0.39387E-06   -0.11903E-05  3520   0.158E-02
   1 F= -.73226325E+03 E0= -.73226325E+03  d E =-.984238E-11
  in kB      -3.33444    -2.17106    -2.01289    -0.06327    -0.06764     0.12228
  largest force 68.9 meV/Å
point 12
DAV:  18    -0.732264732195E+03    0.61998E-06   -0.18138E-06  2944   0.197E-02
   1 F= -.73226473E+03 E0= -.73226473E+03  d E =-.202615E-37
  in kB      -3.60030    -2.37764    -2.14798    -0.11943    -0.12796    -0.00827
  largest force 12.6 meV/Å
point 13
DAV:  22    -0.732264618512E+03    0.21254E-05   -0.89435E-06  3272   0.197E-02
   1 F= -.73226462E+03 E0= -.73226462E+03  d E =-.782321E-21
  in kB      -3.54167    -2.29200    -2.11475    -0.07881    -0.11983    -0.00883
  largest force 43.0 meV/Å
point 14
DAV:  21    -0.732249282154E+03    0.43051E-06   -0.25149E-06  2800   0.147E-02
   1 F= -.73224928E+03 E0= -.73224928E+03  d E =-.577191E-15
  in kB      -4.33345    -2.89220    -2.98828     0.02973    -0.17109     0.05446
  largest force 78.4 meV/Å
point 15
DAV:  18    -0.732264332982E+03    0.18727E-05   -0.63597E-06  3760   0.301E-02
   1 F= -.73226433E+03 E0= -.73226433E+03  d E =-.835342E-14
  in kB      -3.54770    -2.30134    -2.15641    -0.08350    -0.12226     0.00170
  largest force 17.9 meV/Å
point 16
DAV:  18    -0.732264653560E+03    0.56540E-06   -0.96129E-06  3872   0.255E-02
   1 F= -.73226465E+03 E0= -.73226465E+03  d E =-.524228E-13
  in kB      -3.49667    -2.23275    -2.06290    -0.08659    -0.10982    -0.00066
  largest force 31.5 meV/Å
point 17
DAV:  14    -0.732264585301E+03    0.12602E-05   -0.18398E-05  5352   0.365E-02
   1 F= -.73226459E+03 E0= -.73226459E+03  d E =-.175434E-12
  in kB      -3.42481    -2.13918    -1.99776    -0.10603    -0.10286    -0.00584
  largest force 65.3 meV/Å
point 18
DAV:  14    -0.732264685767E+03    0.62078E-06   -0.11837E-06  2368   0.137E-02
   1 F= -.73226469E+03 E0= -.73226469E+03  d E =-.278192E-12
  in kB      -3.38528    -2.12193    -1.98166    -0.09593    -0.10751    -0.00313
  largest force 22.9 meV/Å
point 19
DAV:  18    -0.732264732196E+03    0.61886E-06   -0.18138E-06  2944   0.197E-02
   1 F= -.73226473E+03 E0= -.73226473E+03  d E =-.202614E-37
  in kB      -3.60030    -2.37764    -2.14798    -0.11943    -0.12796    -0.00827
  largest force 12.6 meV/Å
point 20
DAV:  22    -0.732264618564E+03    0.20780E-05   -0.10061E-05  3344   0.197E-02
   1 F= -.73226462E+03 E0= -.73226462E+03  d E =-.782160E-21
  in kB      -3.54147    -2.29166    -2.11458    -0.07879    -0.11975    -0.00874
  largest force 43.4 meV/Å
point 21
DAV:  24    -0.732264852906E+03   -0.16408E-06   -0.14051E-06  2392   0.140E-02
   1 F= -.73226485E+03 E0= -.73226485E+03  d E =-.409977E-15
  in kB      -3.31740    -2.10808    -1.92531    -0.11488    -0.09895     0.00982
  largest force 70.7 meV/Å
point 22
DAV:  14    -0.732264748986E+03   -0.20998E-07   -0.25268E-07  2368   0.593E-03
   1 F= -.73226475E+03 E0= -.73226475E+03  d E =-.132781E-13
  in kB      -3.35003    -2.14358    -1.92612    -0.10568    -0.11392    -0.00836
  largest force 8.7 meV/Å
```

The last point's cell, positions and forces are:

```
  volume of cell :     1318.99
      direct lattice vectors                 reciprocal lattice vectors
    10.321115000 -0.013724900 -0.013369100     0.096923406  0.017738596  0.008538889
    -1.911777500 10.436614500  0.019334400     0.000164712  0.095793299  0.028817138
    -0.404656300 -3.682154200 12.242449100     0.000105583 -0.000131915  0.081646817

 POSITION                                       TOTAL-FORCE (eV/Angst)
 -----------------------------------------------------------------------------------
      5.25042     -2.60639     11.50854        -0.003215     -0.001144      0.001496
      6.22068      5.79118     11.28248        -0.001907      0.000970      0.001021
      7.12524     -0.24107      2.19095        -0.002767     -0.000794      0.002679
      5.33988      2.90906      2.97672        -0.001585     -0.000703      0.000012
      9.17752      2.46199      3.80879         0.002890      0.000821     -0.000016
      9.26384     -0.13066      6.19882         0.002114      0.001048      0.000367
     -0.09226      3.35724      7.04027         0.002817      0.001325     -0.000063
     -0.52521      7.49135      7.01349         0.001027      0.000780     -0.000638
     -0.03891      6.36481     10.41942         0.000534      0.000773      0.001146
      3.51314      5.36856      5.14894        -0.000416     -0.000876     -0.002062
      5.00864      7.37157      7.57028        -0.002182     -0.002078     -0.000210
      2.70372      4.96854      8.67660         0.000553     -0.000338     -0.000142
      2.36132      0.49083      7.67866         0.001473     -0.000613     -0.002580
      6.34867     -0.04878      8.45970         0.000440     -0.001348     -0.001717
      4.60297      2.27944     10.27256        -0.000947     -0.002767      0.001064
      5.54111      6.35956      1.77823        -0.000660      0.001533      0.000781
      8.14274      2.76793      9.83933        -0.002974     -0.000473      0.000362
      7.31666      5.28004      4.76422         0.000812     -0.001044     -0.000593
      9.65519     -1.67098      9.64125        -0.002730     -0.001021     -0.001586
      2.32723     -0.60861     11.92700        -0.000341      0.000085     -0.000159
      1.67207      5.62531      2.01570         0.000501     -0.001739     -0.001970
      1.04757      2.49465     10.79962        -0.000639      0.000186      0.000002
      1.52816      9.36369      1.76514         0.000971      0.000110      0.000442
     -1.42535      7.93189      3.23674         0.000919     -0.000691      0.000636
      0.41969      0.49867      1.32785        -0.000387      0.000642      0.001250
      4.44605     -1.22811      5.34970        -0.000639      0.001009     -0.001141
      2.39829      1.61284      4.19919         0.002211      0.001368      0.000040
      0.28815      5.49820      4.76202         0.000980     -0.000332      0.000168
      3.94362     -2.16600      8.67855         0.000266      0.001551      0.001560
      0.44845     -0.07546      4.08637         0.006613      0.003550      0.004371
      3.84275      1.42256      1.37376        -0.001995     -0.000489     -0.003256
      8.01513      1.06562      0.31501         0.000666     -0.001485     -0.000990
      8.35693      2.15153      6.09961        -0.002896     -0.000510     -0.001101
     -1.89727      6.64991      8.85023         0.001532     -0.001896     -0.000950
      4.62351      5.01060      7.26143        -0.005264      0.001945      0.001504
      6.60974      1.00577     10.63322         0.001658      0.004514     -0.000287
      7.07169      4.54110      2.40273         0.000386     -0.000493     -0.002494
      0.77626      4.46245      0.08121         0.002725      0.002395     -0.000406
     -0.69357      8.57683      0.80255         0.000011     -0.002424     -0.001814
      3.94096      1.04080      5.99965        -0.003744     -0.001630      0.001937
      8.58384      3.71514      0.35382        -0.002223     -0.001176      0.001218
      5.81409      2.66673      6.72162         0.004427      0.000814     -0.000074
      7.08446      4.50962      8.19025         0.000526      0.000650      0.002138
      3.28922      4.49364     12.02896         0.000021      0.000578      0.000644
      5.60604      8.05661      4.45656         0.000437     -0.000585     -0.000589
 -----------------------------------------------------------------------------------
    total drift:                                0.005805     -0.001312     -0.006543
```

Strain 1 reversed is ε₁ = −1%.

```
point 1
DAV:  15    -0.732249205328E+03   -0.66136E-06   -0.16065E-06  3136   0.172E-02
   1 F= -.73224921E+03 E0= -.73224921E+03  d E =-.362520E-22
  in kB       6.04664     2.07790     1.97704     0.17666    -0.01477     0.18562
  largest force 163.7 meV/Å
point 2
DAV:  17    -0.732265460793E+03    0.20866E-05   -0.19037E-05  5544   0.302E-02
   1 F= -.73226546E+03 E0= -.73226546E+03  d E =-.827520E-38
  in kB       1.76965     0.46029     0.23959     0.08272     0.11779     0.05118
  largest force 164.0 meV/Å
point 3
DAV:  45    -0.732237544300E+03   -0.40884E-06   -0.18377E-06  2936   0.141E-02
   1 F= -.73223754E+03 E0= -.73223754E+03  d E =-.218306E-16
  in kB      -1.37750    -1.35955    -1.85920    -0.01599     0.27876     0.02079
  largest force 311.5 meV/Å
point 4
DAV:  78    -0.732262586670E+03    0.36223E-06   -0.30187E-06  2576   0.183E-02
   1 F= -.73226259E+03 E0= -.73226259E+03  d E =-.177415E-11
  in kB       2.53108     0.81588     0.46485    -0.00173     0.12823     0.05727
  largest force 61.5 meV/Å
point 5
DAV:  11    -0.732265730022E+03   -0.78588E-07   -0.11293E-05  4312   0.401E-02
   1 F= -.73226573E+03 E0= -.73226573E+03  d E =-.185081E-42
  in kB       1.81983     0.56026     0.29535     0.09224     0.12607     0.05333
  largest force 16.3 meV/Å
point 6
DAV:  21    -0.732266141463E+03   -0.62157E-06   -0.83842E-06  4080   0.264E-02
   1 F= -.73226614E+03 E0= -.73226614E+03  d E =-.314013E-27
  in kB       1.84432     0.53958     0.37283     0.09218     0.08895     0.03410
  largest force 38.2 meV/Å
point 7
DAV:  36    -0.732246074631E+03   -0.14027E-06   -0.44291E-06  3344   0.177E-02
   1 F= -.73224607E+03 E0= -.73224607E+03  d E =-.106964E-14
  in kB       1.96779     0.34637     0.80875     0.02649    -0.09468    -0.06057
  largest force 139.9 meV/Å
point 8
DAV:  32    -0.732265741900E+03    0.14291E-05   -0.72675E-06  3544   0.191E-02
   1 F= -.73226574E+03 E0= -.73226574E+03  d E =-.553627E-12
  in kB       1.75119     0.43248     0.39519     0.08189     0.04206     0.01458
  largest force 31.3 meV/Å
point 9
DAV:  22    -0.732266168532E+03    0.21907E-05   -0.18424E-05  4752   0.276E-02
   1 F= -.73226617E+03 E0= -.73226617E+03  d E =-.275952E-11
  in kB       1.79124     0.49343     0.35711     0.09148     0.08253     0.03356
  largest force 12.9 meV/Å
point 10
DAV:  17    -0.732266137703E+03    0.26370E-06   -0.14227E-06  2536   0.163E-02
   1 F= -.73226614E+03 E0= -.73226614E+03  d E =-.214855E-11
  in kB       1.78090     0.50190     0.31922     0.09356     0.09224     0.02887
  largest force 27.2 meV/Å
point 11
DAV:  17    -0.732266214741E+03   -0.19431E-05   -0.33903E-06  2736   0.205E-02
   1 F= -.73226621E+03 E0= -.73226621E+03  d E =-.354409E-11
  in kB       1.74491     0.51043     0.32947     0.09574     0.08385     0.03412
  largest force 31.0 meV/Å
point 12
DAV:  25    -0.732265654138E+03   -0.67342E-06   -0.73973E-06  3664   0.260E-02
   1 F= -.73226565E+03 E0= -.73226565E+03  d E =-.223622E-11
  in kB       1.75733     0.67513     0.50263     0.18664     0.08030     0.01852
  largest force 54.3 meV/Å
point 13
DAV:  20    -0.732266221764E+03   -0.22673E-06   -0.26748E-06  2616   0.214E-02
   1 F= -.73226622E+03 E0= -.73226622E+03  d E =-.478486E-11
  in kB       1.78347     0.53503     0.36231     0.11068     0.07384     0.03317
  largest force 10.9 meV/Å
point 14
DAV:  14    -0.732266226403E+03    0.21910E-05   -0.12303E-06  3208   0.165E-02
   1 F= -.73226623E+03 E0= -.73226623E+03  d E =-.535196E-26
  in kB       1.78134     0.53292     0.35515     0.11163     0.07405     0.03361
  largest force 10.4 meV/Å
point 15
DAV:  19    -0.732266229673E+03    0.90222E-06   -0.69244E-06  3320   0.224E-02
   1 F= -.73226623E+03 E0= -.73226623E+03  d E =-.106260E-32
  in kB       1.61599     0.36047     0.23668     0.08603     0.08955     0.02173
  largest force 28.7 meV/Å
point 16
DAV:  14    -0.732266226270E+03   -0.72873E-06   -0.47748E-06  3208   0.272E-02
   1 F= -.73226623E+03 E0= -.73226623E+03  d E =-.194074E-22
  in kB       1.64260     0.37413     0.22231     0.10616     0.08699     0.01734
  largest force 21.3 meV/Å
point 17
DAV:  21    -0.732265025377E+03   -0.31033E-06   -0.24225E-06  2752   0.194E-02
   1 F= -.73226503E+03 E0= -.73226503E+03  d E =-.317188E-19
  in kB       1.76756     0.59059     0.47176     0.12637     0.06224     0.03917
  largest force 115.5 meV/Å
point 18
DAV:  30    -0.732266192467E+03   -0.43594E-06   -0.23405E-06  2448   0.167E-02
   1 F= -.73226619E+03 E0= -.73226619E+03  d E =-.389098E-15
  in kB       1.74608     0.49702     0.35605     0.09598     0.09103     0.03670
  largest force 26.8 meV/Å
point 19
DAV:  26    -0.732266012858E+03   -0.30373E-06   -0.14364E-05  4472   0.307E-02
   1 F= -.73226601E+03 E0= -.73226601E+03  d E =-.367068E-13
  in kB       1.66764     0.44386     0.31001     0.08778     0.07646     0.04193
  largest force 42.3 meV/Å
point 20
DAV:  16    -0.732266224476E+03    0.10742E-06   -0.17344E-06  2992   0.187E-02
   1 F= -.73226622E+03 E0= -.73226622E+03  d E =-.372478E-17
  in kB       1.74536     0.49707     0.32029     0.11225     0.07441     0.03295
  largest force 10.6 meV/Å
point 21
DAV:  17    -0.732266223952E+03    0.76953E-06   -0.11739E-05  4160   0.314E-02
   1 F= -.73226622E+03 E0= -.73226622E+03  d E =-.135132E-29
  in kB       1.78703     0.53180     0.42131     0.08416     0.08266     0.02888
  largest force 17.6 meV/Å
point 22
DAV:  15    -0.732266208146E+03    0.13922E-05   -0.54483E-06  3312   0.272E-02
   1 F= -.73226621E+03 E0= -.73226621E+03  d E =-.157395E-22
  in kB       1.82238     0.58195     0.40671     0.12290     0.06522     0.02467
  largest force 38.1 meV/Å
point 23
DAV:  14    -0.732266222428E+03   -0.22919E-07   -0.24701E-07  2392   0.688E-03
   1 F= -.73226622E+03 E0= -.73226622E+03  d E =-.171399E-17
  in kB       1.76072     0.51259     0.33655     0.11216     0.07292     0.03225
  largest force 9.5 meV/Å
```

The last point's cell, positions and forces are:

```
  volume of cell :     1292.87
      direct lattice vectors                 reciprocal lattice vectors
    10.116736400 -0.013724900 -0.013369100     0.098881455  0.017738596  0.008538889
    -1.873920500 10.436614500  0.019334400     0.000168040  0.095793299  0.028817138
    -0.396643300 -3.682154200 12.242449100     0.000107716 -0.000131915  0.081646817

 POSITION                                       TOTAL-FORCE (eV/Angst)
 -----------------------------------------------------------------------------------
      5.16088     -2.62110     11.48852         0.003048      0.000909     -0.002851
      6.16198      5.79192     11.29758         0.001075     -0.001278     -0.000324
      7.00709     -0.22691      2.19123         0.001946      0.000825     -0.000929
      5.17907      2.90274      2.99211        -0.001632     -0.002501     -0.002921
      8.98259      2.45915      3.79579        -0.000902     -0.000722      0.000300
      9.07300     -0.16220      6.18848        -0.001055      0.000990     -0.000568
     -0.03441      3.33673      7.01715        -0.000049      0.000361     -0.000876
     -0.51281      7.48131      7.00208         0.001459      0.000934      0.000356
     -0.00713      6.39514     10.44824         0.000028     -0.000463      0.000581
      3.41253      5.38302      5.13707        -0.000912     -0.000456      0.000534
      4.93662      7.37992      7.54310        -0.000994     -0.000236     -0.000681
      2.61506      5.00989      8.67597         0.000450     -0.000209     -0.000535
      2.25377      0.46827      7.74613         0.001341      0.000955      0.000091
      6.22770     -0.05945      8.46968        -0.000522      0.000078     -0.000426
      4.49794      2.32424     10.22449         0.000202      0.001632     -0.000542
      5.37633      6.34519      1.76111         0.000123     -0.001342     -0.001752
      8.02159      2.75233      9.82814         0.001067     -0.000697     -0.000977
      7.13830      5.27665      4.76940        -0.000821      0.000134     -0.001129
      9.46618     -1.65665      9.64461         0.000643      0.003060      0.001040
      2.36627     -0.56092     11.91313         0.001004      0.000947      0.000459
      1.67159      5.65392      2.01681        -0.000858     -0.001051      0.001943
      1.05918      2.53380     10.80333        -0.000102     -0.001604     -0.000765
      1.54098      9.34074      1.82836         0.000713     -0.001731      0.001855
     -1.43927      7.88679      3.18708        -0.000747      0.004191      0.001914
      0.47055      0.50721      1.32584         0.001143      0.002179      0.000529
      4.30577     -1.23497      5.38114        -0.001524      0.001531      0.000868
      2.28657      1.61749      4.24879         0.005353      0.005932     -0.000387
      0.25872      5.49137      4.74396        -0.000707      0.000567     -0.000990
      3.86954     -2.16085      8.68049        -0.000371      0.000458     -0.002038
      0.42749     -0.14509      4.06332        -0.000711     -0.009188     -0.002464
      3.75316      1.38733      1.35476         0.000193      0.004114     -0.000930
      7.90341      1.07910      0.31912        -0.002500     -0.000204      0.002612
      8.20341      2.13100      6.09508        -0.000055      0.000470     -0.001507
     -1.86228      6.65482      8.86229        -0.001340     -0.000032     -0.001397
      4.52218      5.01985      7.24893        -0.000554      0.003129     -0.001993
      6.46722      1.01515     10.63368        -0.001388     -0.002460      0.000565
      6.90231      4.53317      2.40900         0.000204      0.000509      0.002954
      0.79845      4.48950      0.07768         0.002541      0.001610      0.000861
     -0.64753      8.56353      0.77849        -0.001832     -0.000768      0.001141
      3.80888      1.02987      6.05086         0.001852     -0.000658     -0.002194
      8.41456      3.73089      0.36356        -0.002695      0.001285      0.000458
      5.68080      2.66084      6.73340        -0.001394     -0.005587      0.007175
      6.96272      4.49239      8.20007         0.000567     -0.003941      0.003280
      3.24583      4.53346     12.01729        -0.000313     -0.001419     -0.000855
      5.44222      8.04958      4.43044        -0.000975     -0.000253      0.000516
 -----------------------------------------------------------------------------------
    total drift:                               -0.009721     -0.006098     -0.004479
```

Strain 2 is ε₂ = 1%.

```
point 1
DAV:  15    -0.732246353105E+03   -0.28181E-06   -0.17785E-06  3088   0.177E-02
   1 F= -.73224635E+03 E0= -.73224635E+03  d E =-.176744E-18
  in kB      -3.62890    -7.75098    -3.47012     0.16222    -0.37866     0.05833
  largest force 189.4 meV/Å
point 2
DAV:  22    -0.732265905165E+03   -0.54120E-06   -0.19642E-05  4240   0.194E-02
   1 F= -.73226591E+03 E0= -.73226591E+03  d E =-.279238E-30
  in kB      -2.26701    -2.85186    -1.90665     0.00810     0.10029    -0.02379
  largest force 15.4 meV/Å
point 3
DAV:  31    -0.732266204561E+03    0.16606E-05   -0.10668E-05  3520   0.172E-02
   1 F= -.73226620E+03 E0= -.73226620E+03  d E =-.125588E-18
  in kB      -2.08894    -2.80498    -1.84790     0.02879     0.06864    -0.04241
  largest force 31.1 meV/Å
point 4
DAV:  25    -0.732265300634E+03    0.19430E-06   -0.17948E-06  2560   0.173E-02
   1 F= -.73226530E+03 E0= -.73226530E+03  d E =-.300406E-15
  in kB      -1.97312    -3.04811    -1.88524     0.06054     0.01681    -0.05587
  largest force 61.4 meV/Å
point 5
DAV:  14    -0.732266311453E+03   -0.71379E-06   -0.42011E-06  3368   0.269E-02
   1 F= -.73226631E+03 E0= -.73226631E+03  d E =-.117471E-13
  in kB      -2.07641    -2.93490    -1.85415     0.03563     0.05174    -0.04636
  largest force 48.9 meV/Å
point 6
DAV:  14    -0.732266090983E+03    0.80010E-06   -0.57769E-06  3480   0.221E-02
   1 F= -.73226609E+03 E0= -.73226609E+03  d E =-.340506E-13
  in kB      -2.17101    -3.20868    -1.90646     0.04171     0.02065    -0.05026
  largest force 27.9 meV/Å
point 7
DAV:  14    -0.732266344461E+03   -0.17513E-05   -0.76817E-06  3424   0.202E-02
   1 F= -.73226634E+03 E0= -.73226634E+03  d E =-.293239E-12
  in kB      -2.02999    -2.92739    -1.79903     0.03331     0.03988    -0.04262
  largest force 44.3 meV/Å
point 8
DAV:  18    -0.732266340165E+03    0.50103E-06   -0.86871E-06  3688   0.183E-02
   1 F= -.73226634E+03 E0= -.73226634E+03  d E =-.825872E-12
  in kB      -2.10382    -2.97596    -1.85819     0.02427     0.04572    -0.03998
  largest force 6.9 meV/Å
point 9
DAV:  17    -0.732266350979E+03   -0.24957E-07   -0.19757E-06  2448   0.173E-02
   1 F= -.73226635E+03 E0= -.73226635E+03  d E =-.140550E-11
  in kB      -2.17420    -3.08077    -1.90290     0.02538     0.01938    -0.02537
  largest force 29.8 meV/Å
point 10
DAV:  18    -0.732266282538E+03   -0.97763E-06   -0.11843E-06  2512   0.138E-02
   1 F= -.73226628E+03 E0= -.73226628E+03  d E =-.215995E-11
  in kB      -2.17317    -3.03904    -1.88509     0.03450     0.04639    -0.00953
  largest force 35.9 meV/Å
point 11
DAV:  18    -0.732266335033E+03   -0.97270E-06   -0.15794E-06  3040   0.170E-02
   1 F= -.73226634E+03 E0= -.73226634E+03  d E =-.219624E-21
  in kB      -2.12825    -3.00405    -1.88885     0.02631     0.04855    -0.03830
  largest force 6.5 meV/Å
point 12
DAV:  15    -0.732266535998E+03   -0.95547E-06   -0.16899E-05  4912   0.346E-02
   1 F= -.73226654E+03 E0= -.73226654E+03  d E =-.461588E-32
  in kB      -2.16858    -3.00079    -1.90116    -0.01559     0.06998    -0.03807
  largest force 15.5 meV/Å
point 13
DAV:  14    -0.732266406029E+03    0.24595E-06   -0.12773E-06  2560   0.134E-02
   1 F= -.73226641E+03 E0= -.73226641E+03  d E =-.139812E-21
  in kB      -2.12100    -2.92411    -1.86680     0.00311     0.04875    -0.01937
  largest force 33.7 meV/Å
point 14
DAV:  25    -0.732262197932E+03   -0.13913E-06   -0.17775E-05  3952   0.306E-02
   1 F= -.73226220E+03 E0= -.73226220E+03  d E =-.101136E-15
  in kB      -1.93749    -2.57005    -1.79190    -0.02731    -0.02420     0.08108
  largest force 47.1 meV/Å
point 15
DAV:  23    -0.732266011308E+03   -0.99218E-06   -0.71410E-06  3968   0.233E-02
   1 F= -.73226601E+03 E0= -.73226601E+03  d E =-.166921E-13
  in kB      -2.09871    -2.87653    -1.89359     0.00029     0.01458    -0.00326
  largest force 9.4 meV/Å
point 16
DAV:  17    -0.732266335750E+03   -0.78360E-06   -0.13883E-05  4568   0.260E-02
   1 F= -.73226634E+03 E0= -.73226634E+03  d E =-.336607E-12
  in kB      -2.14710    -2.95666    -1.91405     0.00048     0.02744    -0.01641
  largest force 30.4 meV/Å
point 17
DAV:  14    -0.732266392370E+03    0.32385E-06   -0.14310E-06  2672   0.162E-02
   1 F= -.73226639E+03 E0= -.73226639E+03  d E =-.258160E-11
  in kB      -2.12287    -2.93012    -1.87970     0.00544     0.03548    -0.02221
  largest force 17.4 meV/Å
point 18
DAV:  14    -0.732266404888E+03    0.14212E-05   -0.15969E-06  2368   0.187E-02
   1 F= -.73226640E+03 E0= -.73226640E+03  d E =-.771983E-11
  in kB      -2.13362    -2.96246    -1.89627    -0.00216     0.03444    -0.02591
  largest force 36.0 meV/Å
point 19
DAV:  17    -0.732266367790E+03   -0.16298E-05   -0.29657E-06  2696   0.209E-02
   1 F= -.73226637E+03 E0= -.73226637E+03  d E =-.755320E-11
  in kB      -2.18646    -3.00916    -1.92849    -0.00295     0.02307    -0.00817
  largest force 68.0 meV/Å
point 20
DAV:  14    -0.732266388016E+03   -0.54690E-06   -0.39257E-06  3096   0.204E-02
   1 F= -.73226639E+03 E0= -.73226639E+03  d E =-.767952E-11
  in kB      -2.14792    -2.94941    -1.88138     0.02062     0.03899    -0.02193
  largest force 10.5 meV/Å
point 21
DAV:  16    -0.732266432843E+03    0.12914E-06   -0.88541E-07  3016   0.129E-02
   1 F= -.73226643E+03 E0= -.73226643E+03  d E =-.587830E-35
  in kB      -2.12173    -2.93717    -1.85512     0.00372     0.05235    -0.03927
  largest force 3.1 meV/Å
point 22
DAV:  14    -0.732266431808E+03    0.14399E-07   -0.14150E-07  2632   0.534E-03
   1 F= -.73226643E+03 E0= -.73226643E+03  d E =-.228816E-21
  in kB      -2.12908    -2.94455    -1.86229     0.00416     0.05200    -0.03909
  largest force 4.0 meV/Å
```

The last point's cell, positions and forces are:

```
  volume of cell :     1318.99
      direct lattice vectors                 reciprocal lattice vectors
    10.218925700 -0.013862100 -0.013369100     0.097892640  0.017562967  0.008538889
    -1.892849000 10.540980600  0.019334400     0.000166359  0.094844851  0.028817138
    -0.400649800 -3.718975700 12.242449100     0.000106639 -0.000130608  0.081646817

 POSITION                                       TOTAL-FORCE (eV/Angst)
 -----------------------------------------------------------------------------------
      5.18459     -2.65937     11.51663        -0.000188     -0.000164     -0.000229
      6.18024      5.87222     11.28996         0.000433     -0.000559      0.000029
      7.07065     -0.22988      2.19681         0.000613     -0.000423      0.000127
      5.25830      2.93648      2.97496         0.000598     -0.000857     -0.000764
      9.07972      2.48997      3.80126        -0.000628      0.000202     -0.000085
      9.15317     -0.12170      6.18776        -0.000257     -0.000354      0.000229
     -0.06007      3.36932      7.02754        -0.000165     -0.000197      0.000056
     -0.51464      7.54525      7.01474         0.000372      0.000175     -0.000448
     -0.01991      6.44297     10.44135         0.000506     -0.000263      0.000082
      3.46779      5.43473      5.13644         0.000099     -0.000357      0.000174
      4.97736      7.44065      7.54413        -0.000381      0.000124     -0.000305
      2.66947      5.04973      8.67505        -0.000258      0.000051     -0.000144
      2.31475      0.46032      7.70069         0.000429     -0.000040      0.000764
      6.28686     -0.06338      8.46355        -0.000094      0.000064     -0.000619
      4.54867      2.31871     10.23446        -0.000097      0.000232      0.001671
      5.46542      6.39873      1.76240        -0.000293      0.001857      0.000428
      8.06964      2.78357      9.82103        -0.000123      0.000532      0.000327
      7.23451      5.32433      4.74876        -0.000090      0.000368      0.000725
      9.56125     -1.71231      9.63812        -0.000228      0.000281     -0.000236
      2.34462     -0.57843     11.95544        -0.001409     -0.001126     -0.000712
      1.62590      5.70601      2.01624        -0.000243      0.001157      0.000392
      1.04999      2.51587     10.80265         0.001387      0.000126     -0.001004
      1.53769      9.44623      1.78926         0.000459     -0.001401     -0.000278
     -1.42701      8.02295      3.24174        -0.000899      0.000525     -0.000113
      0.44359      0.50480      1.33510        -0.000341      0.000249     -0.000257
      4.42641     -1.19953      5.36328         0.000837      0.000303      0.000451
      2.36249      1.62289      4.22618         0.000262      0.000258     -0.000101
      0.27002      5.53923      4.76867        -0.001376     -0.000608     -0.000154
      3.91710     -2.19153      8.67462         0.000217      0.000796      0.000812
      0.44156     -0.08666      4.08355        -0.002106      0.001483     -0.000675
      3.76159      1.40890      1.38399         0.003243     -0.001397      0.001832
      7.93821      1.08441      0.31692        -0.000893     -0.000615     -0.000004
      8.27653      2.17187      6.09524         0.000944     -0.000851      0.000320
     -1.87493      6.70648      8.86370         0.000729      0.000919     -0.000675
      4.57982      5.07750      7.24694         0.000443      0.000473      0.000197
      6.53633      1.02504     10.62054         0.000421      0.000171      0.000235
      6.98399      4.56704      2.39211        -0.001847     -0.000170      0.000492
      0.77380      4.51638      0.07899         0.000866      0.001920     -0.000875
     -0.68186      8.67127      0.81251         0.001130     -0.000802     -0.001041
      3.89423      1.05446      6.03812        -0.001277      0.000939     -0.000387
      8.48610      3.73811      0.33663         0.000782     -0.001483     -0.000210
      5.74674      2.71424      6.73386         0.000838     -0.000793     -0.000904
      7.02879      4.55605      8.19329        -0.001157      0.000140      0.001757
      3.26918      4.54566     12.01611        -0.000207     -0.000037     -0.000500
      5.56242      8.12940      4.42642        -0.001050     -0.000846     -0.000379
 -----------------------------------------------------------------------------------
    total drift:                                0.009003     -0.003987     -0.001454
```

Strain 2 reversed is ε₂ = −1%.

```
point 1
DAV:  14    -0.732246473073E+03   -0.63645E-06   -0.20487E-06  3328   0.188E-02
   1 F= -.73224647E+03 E0= -.73224647E+03  d E =-.160550E-41
  in kB       2.01797     6.67871     1.96271    -0.14770     0.40578    -0.06806
  largest force 211.2 meV/Å
point 2
DAV:  18    -0.732266941911E+03   -0.12561E-05   -0.13517E-05  4464   0.330E-02
   1 F= -.73226694E+03 E0= -.73226694E+03  d E =-.104838E-29
  in kB       0.41911     1.33351     0.18218     0.00525    -0.07266     0.00161
  largest force 31.1 meV/Å
point 3
DAV:  23    -0.732265597241E+03   -0.20869E-06   -0.34331E-06  2968   0.209E-02
   1 F= -.73226560E+03 E0= -.73226560E+03  d E =-.214060E-26
  in kB       0.39123     1.30809     0.18866     0.03426    -0.06394    -0.03796
  largest force 32.3 meV/Å
point 4
DAV:  19    -0.732267269123E+03    0.19535E-05   -0.80907E-06  4008   0.216E-02
   1 F= -.73226727E+03 E0= -.73226727E+03  d E =-.635775E-21
  in kB       0.50440     1.49023     0.25602     0.01231    -0.08034    -0.00979
  largest force 20.7 meV/Å
point 5
DAV:  17    -0.732266992532E+03   -0.15212E-05   -0.11645E-05  4280   0.235E-02
   1 F= -.73226699E+03 E0= -.73226699E+03  d E =-.943044E-19
  in kB       0.50710     1.50006     0.26497    -0.00789    -0.10164     0.00524
  largest force 13.1 meV/Å
point 6
DAV:  15    -0.732267221311E+03    0.15004E-05   -0.17138E-05  4520   0.250E-02
   1 F= -.73226722E+03 E0= -.73226722E+03  d E =-.228051E-15
  in kB       0.48898     1.47667     0.24853     0.00156    -0.08008    -0.00070
  largest force 26.8 meV/Å
point 7
DAV:  14    -0.732267273522E+03   -0.24069E-06   -0.15915E-05  4936   0.327E-02
   1 F= -.73226727E+03 E0= -.73226727E+03  d E =-.816417E-15
  in kB       0.42075     1.36095     0.20029     0.01393    -0.11519     0.03157
  largest force 132.3 meV/Å
point 8
DAV:  22    -0.732266377417E+03   -0.74250E-06   -0.19074E-06  2520   0.165E-02
   1 F= -.73226638E+03 E0= -.73226638E+03  d E =-.339935E-14
  in kB       0.43552     1.27481     0.21624    -0.01704    -0.10819     0.02124
  largest force 50.9 meV/Å
point 9
DAV:  29    -0.732267196553E+03    0.48152E-06   -0.39941E-06  2696   0.187E-02
   1 F= -.73226720E+03 E0= -.73226720E+03  d E =-.459899E-14
  in kB       0.47042     1.40136     0.25744    -0.00420    -0.08320     0.00454
  largest force 19.8 meV/Å
point 10
DAV:  15    -0.732267352518E+03    0.22431E-05   -0.11821E-06  2392   0.163E-02
   1 F= -.73226735E+03 E0= -.73226735E+03  d E =-.568649E-14
  in kB       0.41874     1.38169     0.23783     0.01274    -0.09395     0.01191
  largest force 31.6 meV/Å
point 11
DAV:  14    -0.732266995528E+03    0.10037E-05   -0.91764E-06  3688   0.297E-02
   1 F= -.73226700E+03 E0= -.73226700E+03  d E =-.863815E-14
  in kB       0.41663     1.42004     0.26369     0.08034    -0.14395     0.02035
  largest force 27.2 meV/Å
point 12
DAV:  14    -0.732267357114E+03    0.54073E-06   -0.19886E-05  5312   0.318E-02
   1 F= -.73226736E+03 E0= -.73226736E+03  d E =-.131224E-13
  in kB       0.46084     1.40974     0.24481     0.01586    -0.08763     0.00765
  largest force 50.2 meV/Å
point 13
DAV:  14    -0.732267325230E+03   -0.10963E-06   -0.10366E-06  2368   0.137E-02
   1 F= -.73226733E+03 E0= -.73226733E+03  d E =-.200025E-13
  in kB       0.43517     1.39583     0.21387     0.00866    -0.09177     0.01062
  largest force 17.8 meV/Å
point 14
DAV:  15    -0.732267382896E+03    0.13835E-05   -0.64582E-06  3032   0.189E-02
   1 F= -.73226738E+03 E0= -.73226738E+03  d E =-.211785E-13
  in kB       0.47600     1.42109     0.27708     0.00415    -0.08700     0.00622
  largest force 30.7 meV/Å
point 15
DAV:  20    -0.732267358368E+03   -0.17904E-05   -0.11696E-06  2368   0.136E-02
   1 F= -.73226736E+03 E0= -.73226736E+03  d E =-.212900E-13
  in kB       0.45920     1.37728     0.29873     0.00368    -0.09234    -0.00260
  largest force 161.1 meV/Å
point 16
DAV:  14    -0.732267027243E+03    0.39501E-07   -0.11805E-06  2512   0.118E-02
   1 F= -.73226703E+03 E0= -.73226703E+03  d E =-.174927E-13
  in kB       0.52073     1.38257     0.35987     0.01502    -0.12861     0.01526
  largest force 28.7 meV/Å
point 17
DAV:  14    -0.732267351456E+03   -0.32422E-06   -0.33907E-06  3264   0.185E-02
   1 F= -.73226735E+03 E0= -.73226735E+03  d E =-.333526E-13
  in kB       0.50033     1.40293     0.32561    -0.00220    -0.09810     0.00571
  largest force 16.5 meV/Å
point 18
DAV:  16    -0.732267414295E+03    0.12925E-05   -0.11463E-06  2368   0.140E-02
   1 F= -.73226741E+03 E0= -.73226741E+03  d E =-.754373E-13
  in kB       0.46365     1.35154     0.24833     0.00560    -0.08986     0.01394
  largest force 13.5 meV/Å
point 19
DAV:  14    -0.732267402224E+03   -0.64538E-07   -0.57652E-07  2368   0.912E-03
   1 F= -.73226740E+03 E0= -.73226740E+03  d E =-.960008E-13
  in kB       0.48324     1.37940     0.26528     0.01284    -0.10636     0.01988
  largest force 14.1 meV/Å
```

The last point's cell, positions and forces are:

```
  volume of cell :     1292.87
      direct lattice vectors                 reciprocal lattice vectors
    10.218925700 -0.013587700 -0.013369100     0.097892640  0.017917774  0.008538889
    -1.892849000 10.332248400  0.019334400     0.000166360  0.096760908  0.028817139
    -0.400649800 -3.645332700 12.242449100     0.000106639 -0.000133247  0.081646816

 POSITION                                       TOTAL-FORCE (eV/Angst)
 -----------------------------------------------------------------------------------
      5.21776     -2.57401     11.49052         0.002624      0.000598     -0.007002
      6.20222      5.71556     11.28982         0.000575      0.001899     -0.002054
      7.06835     -0.24475      2.18816         0.001729      0.002028     -0.001162
      5.27569      2.86222      2.98595        -0.001825      0.002067      0.002603
      9.08586      2.42919      3.80465        -0.001061      0.001708     -0.001733
      9.18423     -0.16824      6.20256         0.000569      0.000062     -0.003809
     -0.06517      3.32610      7.03124         0.000878      0.000650     -0.000200
     -0.51632      7.42458      7.00598        -0.000102      0.000950      0.001580
     -0.02660      6.31248     10.43058        -0.001058      0.001044      0.000451
      3.46049      5.31205      5.14358         0.000241      0.000865      0.001167
      4.96162      7.31023      7.56701         0.000626     -0.000254      0.000869
      2.64458      4.92984      8.67338         0.001285     -0.001126     -0.000553
      2.29835      0.49887      7.70998        -0.000047     -0.000350     -0.001449
      6.28937     -0.04636      8.46897         0.000946      0.003721      0.001289
      4.54655      2.28438     10.25485         0.001102      0.001834     -0.000945
      5.44516      6.29608      1.77799        -0.001216      0.000400      0.001333
      8.09113      2.73738      9.84575         0.001134     -0.001188      0.000250
      7.22328      5.22927      4.78542         0.000331      0.001756     -0.000680
      9.56368     -1.61346      9.64674        -0.000587     -0.000857      0.000044
      2.35600     -0.58414     11.88537        -0.003713     -0.000927     -0.002508
      1.71407      5.56969      2.01550         0.001139     -0.001012     -0.001239
      1.05518      2.50992     10.79595         0.001146      0.001804     -0.000067
      1.53129      9.25134      1.80667        -0.000454      0.006712     -0.001868
     -1.44357      7.80639      3.19183         0.000894     -0.000522     -0.002434
      0.45383      0.50770      1.31656        -0.004502      0.000654      0.000458
      4.32844     -1.26164      5.35974         0.000982      0.001677      0.000742
      2.33171      1.61912      4.21445         0.003873     -0.001378     -0.000866
      0.28285      5.45151      4.74079         0.000450      0.001471     -0.001934
      3.89558     -2.13199      8.69190        -0.001332      0.001695     -0.003245
      0.44337     -0.11963      4.07078        -0.004202     -0.013445      0.000683
      3.80082      1.40095      1.35070         0.000250     -0.008682      0.006590
      7.96931      1.06045      0.31867         0.006107      0.002915      0.003412
      8.28476      2.11320      6.10012        -0.004376     -0.000302     -0.000060
     -1.88297      6.59831      8.85158         0.000550      0.000258     -0.002848
      4.56271      4.95244      7.26130         0.003723     -0.003894     -0.000647
      6.53653      0.99886     10.64871        -0.001899      0.000041     -0.006842
      6.99526      4.50671      2.41948        -0.000748      0.003163      0.001701
      0.80113      4.43397      0.07684         0.000397      0.002975      0.003318
     -0.66555      8.47155      0.77455         0.000609     -0.001337      0.000318
      3.86133      1.01628      6.00663        -0.005861     -0.005173      0.000117
      8.51258      3.70650      0.37822         0.001880     -0.006103      0.006883
      5.74936      2.61279      6.72374         0.002626      0.001718      0.005301
      7.01869      4.44862      8.19444        -0.003578      0.001312      0.004135
      3.26340      4.47666     12.02904        -0.001015      0.000529      0.001748
      5.49470      7.97442      4.46108         0.000910      0.000047     -0.000851
 -----------------------------------------------------------------------------------
    total drift:                                0.001246     -0.016036      0.002103
```

Strain 3 is ε₃ = 1%.

```
point 1
DAV:  14    -0.732248432921E+03   -0.59195E-06   -0.16632E-06  3136   0.177E-02
   1 F= -.73224843E+03 E0= -.73224843E+03  d E =-.380256E-40
  in kB      -3.55519    -3.46291    -7.25614    -0.10657     0.19013     0.09735
  largest force 168.6 meV/Å
point 2
DAV:  16    -0.732267398112E+03   -0.39499E-06   -0.30638E-06  3024   0.232E-02
   1 F= -.73226740E+03 E0= -.73226740E+03  d E =-.113223E-24
  in kB      -1.92454    -1.89385    -2.52375    -0.00730     0.04626     0.07166
  largest force 14.6 meV/Å
point 3
DAV:  23    -0.732267814610E+03   -0.97411E-06   -0.59683E-06  3744   0.201E-02
   1 F= -.73226781E+03 E0= -.73226781E+03  d E =-.435745E-19
  in kB      -1.74905    -1.58891    -2.10148     0.02470     0.04765     0.03336
  largest force 253.1 meV/Å
point 4
DAV:  30    -0.732267524759E+03    0.71815E-06   -0.38264E-06  2976   0.198E-02
   1 F= -.73226752E+03 E0= -.73226752E+03  d E =-.544721E-15
  in kB      -1.93198    -1.75786    -2.46851    -0.01539     0.02400     0.00328
  largest force 22.2 meV/Å
point 5
DAV:  14    -0.732267555897E+03    0.18255E-05   -0.14133E-06  3136   0.167E-02
   1 F= -.73226756E+03 E0= -.73226756E+03  d E =-.690942E-48
  in kB      -1.86706    -1.79992    -2.28842    -0.01640     0.05380     0.02741
  largest force 12.6 meV/Å
point 6
DAV:  22    -0.732268046262E+03    0.86519E-06   -0.11547E-05  4072   0.237E-02
   1 F= -.73226805E+03 E0= -.73226805E+03  d E =-.902634E-29
  in kB      -2.06912    -1.94147    -2.63775    -0.03130     0.00615     0.02092
  largest force 10.5 meV/Å
point 7
DAV:  14    -0.732267922059E+03    0.17789E-06   -0.11602E-06  2752   0.164E-02
   1 F= -.73226792E+03 E0= -.73226792E+03  d E =-.386300E-22
  in kB      -2.09462    -1.97858    -2.70661    -0.02025    -0.00845     0.01527
  largest force 11.2 meV/Å
point 8
DAV:  36    -0.732253835975E+03    0.66737E-06   -0.14817E-06  2416   0.163E-02
   1 F= -.73225384E+03 E0= -.73225384E+03  d E =-.755770E-34
  in kB      -2.55975    -2.41430    -3.39773     0.11452    -0.11275     0.05933
  largest force 62.5 meV/Å
point 9
DAV:  22    -0.732267224073E+03    0.19911E-05   -0.15964E-06  2704   0.144E-02
   1 F= -.73226722E+03 E0= -.73226722E+03  d E =-.115754E-22
  in kB      -2.07059    -1.98490    -2.64041     0.03637    -0.02778     0.05393
  largest force 16.0 meV/Å
point 10
DAV:  15    -0.732268045279E+03    0.90529E-06   -0.21289E-06  3136   0.193E-02
   1 F= -.73226805E+03 E0= -.73226805E+03  d E =-.123972E-19
  in kB      -2.03257    -1.90599    -2.60601    -0.03203     0.00489     0.02109
  largest force 4.6 meV/Å
point 11
DAV:  18    -0.732268127285E+03   -0.12093E-07   -0.14826E-06  2560   0.150E-02
   1 F= -.73226813E+03 E0= -.73226813E+03  d E =-.106243E-23
  in kB      -1.96970    -1.85888    -2.57232     0.00970     0.03905     0.02483
  largest force 24.7 meV/Å
point 12
DAV:  21    -0.732268062295E+03   -0.22041E-05   -0.36593E-06  2968   0.185E-02
   1 F= -.73226806E+03 E0= -.73226806E+03  d E =-.639672E-18
  in kB      -1.95758    -1.84907    -2.53232     0.00307     0.04903     0.02442
  largest force 93.4 meV/Å
point 13
DAV:  19    -0.732267494524E+03   -0.25795E-06   -0.64577E-06  3720   0.248E-02
   1 F= -.73226749E+03 E0= -.73226749E+03  d E =-.307047E-14
  in kB      -2.15048    -1.94460    -2.65873    -0.07374    -0.04198     0.04148
  largest force 7.9 meV/Å
point 14
DAV:  19    -0.732268109819E+03   -0.33453E-06   -0.28893E-06  2880   0.188E-02
   1 F= -.73226811E+03 E0= -.73226811E+03  d E =-.277943E-13
  in kB      -1.98952    -1.87888    -2.58298     0.00510     0.01483     0.03282
  largest force 15.1 meV/Å
point 15
DAV:  19    -0.732268009928E+03   -0.83711E-06   -0.17609E-06  2440   0.173E-02
   1 F= -.73226801E+03 E0= -.73226801E+03  d E =-.692539E-13
  in kB      -2.09259    -1.93693    -2.62179     0.00141     0.01475     0.01015
  largest force 32.1 meV/Å
point 16
DAV:  18    -0.732267997100E+03    0.56202E-06   -0.12486E-05  4224   0.243E-02
   1 F= -.73226800E+03 E0= -.73226800E+03  d E =-.346642E-13
  in kB      -1.96692    -1.83266    -2.49010     0.01283     0.03563    -0.01183
  largest force 76.2 meV/Å
point 17
DAV:  15    -0.732267378194E+03   -0.16768E-05   -0.20060E-05  5080   0.326E-02
   1 F= -.73226738E+03 E0= -.73226738E+03  d E =-.826213E-14
  in kB      -1.93874    -1.85879    -2.50020     0.02652     0.01370    -0.01672
  largest force 35.4 meV/Å
point 18
DAV:  16    -0.732268046620E+03   -0.19188E-05   -0.41354E-06  3528   0.164E-02
   1 F= -.73226805E+03 E0= -.73226805E+03  d E =-.195601E-20
  in kB      -2.04457    -1.91901    -2.61758    -0.03282     0.00455     0.02122
  largest force 4.9 meV/Å
point 19
DAV:  26    -0.732268111319E+03   -0.21486E-06   -0.85673E-06  3776   0.265E-02
   1 F= -.73226811E+03 E0= -.73226811E+03  d E =-.152397E-32
  in kB      -2.00556    -1.89950    -2.59181     0.00426     0.02181     0.02660
  largest force 14.0 meV/Å
point 20
DAV:  23    -0.732252634654E+03   -0.19951E-05   -0.55458E-06  3256   0.214E-02
   1 F= -.73225263E+03 E0= -.73225263E+03  d E =-.474347E-29
  in kB      -1.76972    -1.82527    -2.45608     0.33071     0.37882     0.01752
  largest force 76.4 meV/Å
point 21
DAV:  23    -0.732267536032E+03    0.80836E-06   -0.40948E-06  2824   0.209E-02
   1 F= -.73226754E+03 E0= -.73226754E+03  d E =-.357131E-19
  in kB      -1.89270    -1.79532    -2.48779     0.07270     0.08551     0.03611
  largest force 20.1 meV/Å
point 22
DAV:  27    -0.732268046178E+03    0.38915E-06   -0.58773E-06  3040   0.192E-02
   1 F= -.73226805E+03 E0= -.73226805E+03  d E =-.148775E-13
  in kB      -2.06143    -1.93790    -2.63685    -0.03034     0.00429     0.02073
  largest force 20.2 meV/Å
point 23
DAV:  14    -0.732268044460E+03   -0.38955E-07   -0.36149E-07  2368   0.752E-03
   1 F= -.73226804E+03 E0= -.73226804E+03  d E =-.201717E-12
  in kB      -2.04348    -1.91754    -2.61574    -0.03225     0.00477     0.02093
  largest force 5.4 meV/Å
```

The last point's cell, positions and forces are:

```
  volume of cell :     1318.99
      direct lattice vectors                 reciprocal lattice vectors
    10.218925700 -0.013724900 -0.013502800     0.097892640  0.017738596  0.008454346
    -1.892849000 10.436614500  0.019527700     0.000166359  0.095793299  0.028531820
    -0.400649800 -3.682154200 12.364873600     0.000106639 -0.000131914  0.080838432

 POSITION                                       TOTAL-FORCE (eV/Angst)
 -----------------------------------------------------------------------------------
      5.21285     -2.61952     11.60801        -0.000474     -0.000383     -0.000136
      6.21237      5.79716     11.40558        -0.000125     -0.000031     -0.000010
      7.07695     -0.24453      2.18325         0.000550     -0.001229     -0.000654
      5.24689      2.88581      3.01215        -0.000745      0.000422      0.000437
      9.06469      2.45042      3.83767         0.000665      0.000425      0.000607
      9.16362     -0.14566      6.23651         0.000229      0.001157     -0.000027
     -0.06750      3.35598      7.06267         0.000450     -0.002094     -0.002634
     -0.51654      7.48210      7.10882         0.000651      0.001116     -0.001312
     -0.03095      6.37353     10.53661         0.000232      0.000542      0.000391
      3.45155      5.35948      5.21368         0.000350     -0.000378      0.000428
      4.97351      7.38119      7.59990        -0.000357     -0.000115     -0.000948
      2.67720      4.99015      8.76633         0.000780     -0.000057     -0.000563
      2.31303      0.48679      7.79587         0.000649     -0.000747     -0.001135
      6.29642     -0.04832      8.55941         0.000316     -0.000196     -0.000863
      4.58159      2.30568     10.37136         0.000841      0.001015     -0.000402
      5.43143      6.33675      1.80407        -0.000103     -0.000786      0.000011
      8.11039      2.76571      9.89394         0.000085     -0.001468     -0.000686
      7.21514      5.26803      4.77950         0.000878     -0.000203     -0.000536
      9.55548     -1.66524      9.74030         0.000040     -0.000013     -0.001589
      2.34373     -0.58540     12.06769        -0.000527     -0.000875     -0.000324
      1.65904      5.62388      2.06261        -0.000053     -0.002313      0.000705
      1.05773      2.51556     10.96582        -0.000133      0.000483      0.001626
      1.54364      9.34922      1.81052        -0.000076      0.000692     -0.000435
     -1.44341      7.92419      3.23231        -0.000011      0.000243     -0.000604
      0.45414      0.51472      1.34454         0.001367     -0.000364     -0.000390
      4.37020     -1.22825      5.43520         0.000558      0.000042      0.000240
      2.33560      1.60857      4.29352         0.000255      0.000384      0.000569
      0.25827      5.53097      4.80449        -0.001734     -0.001443      0.001301
      3.91408     -2.16373      8.77724        -0.001614      0.001694     -0.001000
      0.41411     -0.09632      4.09647         0.003253      0.003970      0.001612
      3.82521      1.39356      1.35816        -0.003769      0.000012      0.000226
      7.96510      1.07298      0.31309         0.002117      0.003683      0.000169
      8.27617      2.14267      6.13892        -0.000554     -0.000066      0.000089
     -1.88397      6.65011      8.95572        -0.002394     -0.002387     -0.001892
      4.57402      5.01736      7.32282        -0.000820      0.001449     -0.000096
      6.58032      1.02095     10.72018        -0.000717     -0.001140      0.004413
      6.96611      4.52047      2.41910         0.001744      0.002027     -0.001210
      0.78320      4.47143      0.11604        -0.001338     -0.001350      0.000776
     -0.67071      8.58066      0.81058        -0.000306     -0.000660      0.001479
      3.86690      1.03901      6.09474         0.001052      0.001426     -0.001008
      8.48137      3.73208      0.36023        -0.000147      0.000553      0.001132
      5.74852      2.66385      6.79279        -0.000310     -0.001625      0.001348
      7.02246      4.50227      8.26413        -0.001150     -0.000754     -0.000043
      3.28312      4.51430     12.14222        -0.000052      0.000148      0.000642
      5.50799      8.04955      4.47288         0.000450     -0.000803      0.000295
 -----------------------------------------------------------------------------------
    total drift:                               -0.006133      0.001269     -0.000141
```

Strain 3 reversed is ε₃ = −1%.

```
point 1
DAV:  15    -0.732248898889E+03    0.85147E-06   -0.14517E-06  3136   0.173E-02
   1 F= -.73224890E+03 E0= -.73224890E+03  d E =-.210072E-31
  in kB       1.92980     1.96390     6.06647     0.15790    -0.24043    -0.12526
  largest force 181.0 meV/Å
point 2
DAV:  15    -0.732267543735E+03   -0.15814E-05   -0.65638E-06  3784   0.280E-02
   1 F= -.73226754E+03 E0= -.73226754E+03  d E =-.346826E-16
  in kB       0.19500     0.19684     1.11685     0.01335    -0.05461    -0.06909
  largest force 15.8 meV/Å
point 3
DAV:  23    -0.732267948522E+03   -0.33847E-06   -0.35043E-06  2968   0.183E-02
   1 F= -.73226795E+03 E0= -.73226795E+03  d E =-.448279E-11
  in kB       0.16568     0.17066     1.00603     0.00176    -0.10062     0.02052
  largest force 9.7 meV/Å
point 4
DAV:  16    -0.732267931949E+03   -0.55660E-06   -0.62615E-06  3496   0.214E-02
   1 F= -.73226793E+03 E0= -.73226793E+03  d E =-.128319E-10
  in kB       0.23779     0.22382     1.09439     0.01208    -0.08965     0.03845
  largest force 6.0 meV/Å
point 5
DAV:  18    -0.732268038336E+03    0.18390E-06   -0.40549E-06  3320   0.199E-02
   1 F= -.73226804E+03 E0= -.73226804E+03  d E =-.490372-123
  in kB       0.33981     0.26538     1.18906     0.01265    -0.02265     0.01619
  largest force 20.9 meV/Å
point 6
DAV:  19    -0.732268157024E+03    0.30186E-06   -0.19996E-06  2632   0.167E-02
   1 F= -.73226816E+03 E0= -.73226816E+03  d E =-.389777-123
  in kB       0.32968     0.31625     1.23662     0.00894    -0.04428    -0.00067
  largest force 16.1 meV/Å
point 7
DAV:  18    -0.732267923444E+03   -0.61819E-06   -0.13230E-06  2560   0.155E-02
   1 F= -.73226792E+03 E0= -.73226792E+03  d E =-.172826-122
  in kB       0.23358     0.22557     1.03658    -0.00762    -0.07294     0.02514
  largest force 12.3 meV/Å
point 8
DAV:  14    -0.732268237488E+03    0.12496E-05   -0.44553E-06  3104   0.244E-02
   1 F= -.73226824E+03 E0= -.73226824E+03  d E =-.273282-122
  in kB       0.24037     0.22930     1.07515    -0.00897    -0.04859     0.01142
  largest force 35.1 meV/Å
point 9
DAV:  15    -0.732268150362E+03   -0.86136E-06   -0.32186E-06  3208   0.212E-02
   1 F= -.73226815E+03 E0= -.73226815E+03  d E =-.274944E-44
  in kB       0.28016     0.24995     1.17876     0.00668    -0.04931     0.00334
  largest force 8.4 meV/Å
point 10
DAV:  21    -0.732269954187E+03    0.13957E-05   -0.65137E-06  3832   0.219E-02
   1 F= -.73226995E+03 E0= -.73226995E+03  d E =-.439187E-19
  in kB       0.76545     0.74124     1.64102    -0.02565    -0.04941    -0.04147
  largest force 707.7 meV/Å
point 11
DAV:  31    -0.732260212541E+03    0.40719E-06   -0.52096E-06  3160   0.197E-02
   1 F= -.73226021E+03 E0= -.73226021E+03  d E =-.370714E-15
  in kB       0.57906     0.63368     1.07196    -0.07441     0.04044    -0.00856
  largest force 70.7 meV/Å
point 12
DAV:  19    -0.732267589598E+03    0.12716E-05   -0.63445E-06  4048   0.246E-02
   1 F= -.73226759E+03 E0= -.73226759E+03  d E =-.345067E-14
  in kB       0.32121     0.26007     1.12842     0.01176    -0.02062    -0.00779
  largest force 25.7 meV/Å
point 13
DAV:  15    -0.732268131691E+03   -0.97196E-06   -0.12433E-05  4592   0.279E-02
   1 F= -.73226813E+03 E0= -.73226813E+03  d E =-.238663E-13
  in kB       0.39630     0.35672     1.23398     0.01161    -0.03383    -0.01195
  largest force 11.7 meV/Å
point 14
DAV:  14    -0.732268185371E+03    0.24546E-06   -0.13990E-06  2392   0.159E-02
   1 F= -.73226819E+03 E0= -.73226819E+03  d E =-.122029E-12
  in kB       0.35995     0.33015     1.19553     0.00796    -0.03813    -0.00793
  largest force 14.2 meV/Å
point 15
DAV:  14    -0.732268223519E+03   -0.28935E-06   -0.13542E-06  2368   0.145E-02
   1 F= -.73226822E+03 E0= -.73226822E+03  d E =-.534370E-12
  in kB       0.33784     0.30531     1.15927    -0.00116    -0.03991    -0.01485
  largest force 11.8 meV/Å
point 16
DAV:  14    -0.732268181686E+03   -0.37461E-06   -0.14204E-06  2368   0.151E-02
   1 F= -.73226818E+03 E0= -.73226818E+03  d E =-.174504E-11
  in kB       0.33411     0.29486     1.16321     0.00827    -0.04056    -0.00233
  largest force 28.2 meV/Å
point 17
DAV:  15    -0.732268199880E+03    0.18316E-05   -0.11273E-06  3112   0.148E-02
   1 F= -.73226820E+03 E0= -.73226820E+03  d E =-.323929E-16
  in kB       0.34292     0.32086     1.17605     0.00775    -0.04078    -0.00703
  largest force 8.0 meV/Å
point 18
DAV:  18    -0.732268236258E+03    0.71470E-06   -0.26942E-06  2896   0.200E-02
   1 F= -.73226824E+03 E0= -.73226824E+03  d E =-.869593E-26
  in kB       0.26542     0.24775     1.11518    -0.00640    -0.05366    -0.02046
  largest force 16.3 meV/Å
point 19
DAV:  14    -0.732268224022E+03    0.92481E-06   -0.11775E-05  4104   0.225E-02
   1 F= -.73226822E+03 E0= -.73226822E+03  d E =-.843730E-16
  in kB       0.27844     0.23378     1.11535    -0.01434    -0.05096    -0.02311
  largest force 18.7 meV/Å
point 20
DAV:  17    -0.732268196893E+03    0.37813E-06   -0.89445E-06  4376   0.264E-02
   1 F= -.73226820E+03 E0= -.73226820E+03  d E =-.800199E-12
  in kB       0.39574     0.37132     1.19407     0.02980    -0.03438    -0.00345
  largest force 92.9 meV/Å
point 21
DAV:  27    -0.732268191978E+03   -0.15366E-05   -0.23357E-06  2608   0.170E-02
   1 F= -.73226819E+03 E0= -.73226819E+03  d E =-.126239E-10
  in kB       0.34151     0.29551     1.16697     0.00172    -0.03772    -0.01935
  largest force 87.8 meV/Å
point 22
DAV:  16    -0.732268209560E+03    0.56874E-06   -0.39154E-06  3400   0.198E-02
   1 F= -.73226821E+03 E0= -.73226821E+03  d E =-.460637E-32
  in kB       0.53967     0.51980     1.37716     0.00269    -0.04455    -0.00774
  largest force 8.9 meV/Å
point 23
DAV:  17    -0.732268169631E+03   -0.18628E-05   -0.21099E-05  5096   0.369E-02
   1 F= -.73226817E+03 E0= -.73226817E+03  d E =-.180559E-13
  in kB       0.17496     0.17527     1.06037     0.00205    -0.05660    -0.01228
  largest force 18.4 meV/Å
point 24
DAV:  19    -0.732268183095E+03    0.37463E-06   -0.19730E-06  2560   0.175E-02
   1 F= -.73226818E+03 E0= -.73226818E+03  d E =-.586734E-11
  in kB       0.22706     0.21567     1.10649    -0.01203    -0.04317    -0.02937
  largest force 24.4 meV/Å
point 25
DAV:  38    -0.732267836037E+03    0.33210E-06   -0.52711E-06  3528   0.223E-02
   1 F= -.73226784E+03 E0= -.73226784E+03  d E =-.256638-121
  in kB       0.16995     0.16148     1.00317    -0.00898    -0.04067    -0.03334
  largest force 24.0 meV/Å
point 26
DAV:  25    -0.732268255032E+03   -0.77490E-06   -0.13918E-06  2368   0.157E-02
   1 F= -.73226826E+03 E0= -.73226826E+03  d E =-.199037-122
  in kB       0.19711     0.19508     1.06865     0.00619    -0.04863    -0.01704
  largest force 67.9 meV/Å
point 27
DAV:  16    -0.732268209560E+03    0.56910E-06   -0.39154E-06  3400   0.198E-02
   1 F= -.73226821E+03 E0= -.73226821E+03  d E =-.460637E-32
  in kB       0.53967     0.51980     1.37716     0.00269    -0.04455    -0.00774
  largest force 8.9 meV/Å
point 28
DAV:  17    -0.732268169631E+03   -0.18618E-05   -0.21098E-05  5096   0.369E-02
   1 F= -.73226817E+03 E0= -.73226817E+03  d E =-.180560E-13
  in kB       0.17497     0.17527     1.06037     0.00205    -0.05660    -0.01229
  largest force 18.4 meV/Å
point 29
DAV:  19    -0.732268183082E+03    0.37263E-06   -0.19592E-06  2560   0.175E-02
   1 F= -.73226818E+03 E0= -.73226818E+03  d E =-.587093E-11
  in kB       0.22655     0.21514     1.10591    -0.01204    -0.04317    -0.02936
  largest force 24.0 meV/Å
point 30
DAV:  46    -0.732267839177E+03    0.22271E-05   -0.15202E-05  4744   0.332E-02
   1 F= -.73226784E+03 E0= -.73226784E+03  d E =-.350284-121
  in kB       0.25034     0.23723     1.08669    -0.00892    -0.03955    -0.03880
  largest force 37.8 meV/Å
point 31
DAV:  18    -0.732268246012E+03    0.44950E-06   -0.13750E-05  4392   0.430E-02
   1 F= -.73226825E+03 E0= -.73226825E+03  d E =-.156725-122
  in kB       0.29396     0.28798     1.16176     0.01292    -0.04477    -0.01215
  largest force 38.4 meV/Å
point 32
DAV:  19    -0.732268126523E+03   -0.74476E-06   -0.21154E-06  2368   0.213E-02
   1 F= -.73226813E+03 E0= -.73226813E+03  d E =-.433593-122
  in kB       0.31644     0.29788     1.15670     0.02676    -0.04574    -0.02383
  largest force 23.5 meV/Å
point 33
DAV:  23    -0.732267943700E+03    0.10396E-05   -0.52502E-06  3552   0.266E-02
   1 F= -.73226794E+03 E0= -.73226794E+03  d E =-.121918-121
  in kB       0.36912     0.31898     1.17988     0.08134    -0.02721     0.01971
  largest force 103.4 meV/Å
point 34
DAV:  21    -0.732268114816E+03    0.22222E-06   -0.11539E-06  2408   0.142E-02
   1 F= -.73226811E+03 E0= -.73226811E+03  d E =-.576128-122
  in kB       0.26830     0.24007     1.09976     0.04975    -0.03354    -0.00136
  largest force 54.2 meV/Å
point 35
DAV:  16    -0.732268209560E+03    0.56880E-06   -0.39154E-06  3400   0.198E-02
   1 F= -.73226821E+03 E0= -.73226821E+03  d E =-.460633E-32
  in kB       0.53967     0.51980     1.37716     0.00269    -0.04455    -0.00774
  largest force 8.9 meV/Å
point 36
DAV:  17    -0.732268169631E+03   -0.18628E-05   -0.21094E-05  5096   0.369E-02
   1 F= -.73226817E+03 E0= -.73226817E+03  d E =-.180562E-13
  in kB       0.17497     0.17528     1.06038     0.00205    -0.05660    -0.01229
  largest force 18.4 meV/Å
point 37
DAV:  19    -0.732268183219E+03    0.38861E-06   -0.19153E-06  2560   0.173E-02
   1 F= -.73226818E+03 E0= -.73226818E+03  d E =-.587422E-11
  in kB       0.22574     0.21426     1.10491    -0.01201    -0.04313    -0.02945
  largest force 24.4 meV/Å
point 38
DAV:  46    -0.732268131153E+03   -0.48645E-05   -0.52886E-05  3280   0.571E-02
   1 F= -.73226813E+03 E0= -.73226813E+03  d E =-.110264E-21
  in kB       1.91218     1.82522     2.73392    -0.04024    -0.08444    -0.02673
  largest force 21.6 meV/Å
point 39
DAV:  15    -0.732268198634E+03    0.16175E-05   -0.11581E-06  3136   0.151E-02
   1 F= -.73226820E+03 E0= -.73226820E+03  d E =-.143155E-19
  in kB       0.34542     0.32571     1.18017     0.00823    -0.04115    -0.00702
  largest force 7.8 meV/Å
point 40
DAV:  14    -0.732268256534E+03    0.18703E-05   -0.15997E-05  5160   0.314E-02
   1 F= -.73226826E+03 E0= -.73226826E+03  d E =-.842489E-31
  in kB       0.08215     0.07667     0.93755    -0.00711    -0.05154    -0.01805
  largest force 56.4 meV/Å
point 41
DAV:  31    -0.732232015897E+03   -0.21232E-05   -0.15908E-06  2752   0.173E-02
   1 F= -.73223202E+03 E0= -.73223202E+03  d E =-.209521E-13
  in kB      -0.85999    -0.90101     0.24828    -0.28410    -0.22085    -0.11160
  largest force 198.7 meV/Å
point 42
DAV:  33    -0.732267992668E+03    0.88046E-07   -0.11542E-05  4080   0.242E-02
   1 F= -.73226799E+03 E0= -.73226799E+03  d E =-.123127E-10
  in kB       0.29182     0.26356     1.14156    -0.01970    -0.06778    -0.01146
  largest force 77.9 meV/Å
point 43
DAV:  19    -0.732268227688E+03   -0.40980E-06   -0.24132E-06  2544   0.201E-02
   1 F= -.73226823E+03 E0= -.73226823E+03  d E =-.139041-123
  in kB       0.23913     0.22306     1.08822    -0.01284    -0.05459    -0.02605
  largest force 7.1 meV/Å
point 44
DAV:  15    -0.732268243579E+03    0.18336E-05   -0.12068E-06  2440   0.142E-02
   1 F= -.73226824E+03 E0= -.73226824E+03  d E =-.264593-123
  in kB       0.28196     0.26346     1.11316    -0.00288    -0.05149    -0.02843
  largest force 13.2 meV/Å
point 45
DAV:  21    -0.732268147739E+03    0.14559E-05   -0.19871E-05  3744   0.261E-02
   1 F= -.73226815E+03 E0= -.73226815E+03  d E =-.255118-122
  in kB       0.36512     0.28249     1.19127     0.01318    -0.04688     0.00782
  largest force 13.2 meV/Å
point 46
DAV:  16    -0.732268168985E+03    0.14629E-06   -0.63369E-06  3088   0.227E-02
   1 F= -.73226817E+03 E0= -.73226817E+03  d E =-.533170-122
  in kB       0.26778     0.26449     1.10009    -0.01020    -0.03883     0.02326
  largest force 6.9 meV/Å
point 47
DAV:  16    -0.732267793979E+03    0.20169E-06   -0.80250E-06  3232   0.257E-02
   1 F= -.73226779E+03 E0= -.73226779E+03  d E =-.283092-120
  in kB       0.10032     0.19524     1.01156    -0.04549    -0.03404    -0.01657
  largest force 23.2 meV/Å
point 48
DAV:  17    -0.732268205577E+03   -0.40705E-06   -0.42401E-06  3040   0.174E-02
   1 F= -.73226821E+03 E0= -.73226821E+03  d E =-.506656-121
  in kB       0.22859     0.23689     1.09517    -0.01458    -0.03852     0.00562
  largest force 12.1 meV/Å
point 49
DAV:  14    -0.732268171250E+03    0.23882E-06   -0.91068E-07  2560   0.119E-02
   1 F= -.73226817E+03 E0= -.73226817E+03  d E =-.902656-122
  in kB       0.25319     0.24991     1.09629    -0.01086    -0.04346     0.01962
  largest force 20.2 meV/Å
point 50
DAV:  14    -0.732268166929E+03   -0.17593E-07   -0.18716E-07  2368   0.550E-03
   1 F= -.73226817E+03 E0= -.73226817E+03  d E =-.925537-122
  in kB       0.26063     0.25363     1.09654    -0.01023    -0.04159     0.01981
  largest force 12.8 meV/Å
```

The last point's cell, positions and forces are:

```
  volume of cell :     1292.87
      direct lattice vectors                 reciprocal lattice vectors
    10.218925700 -0.013724900 -0.013235400     0.097892640  0.017738596  0.008625140
    -1.892849000 10.436614500  0.019141100     0.000166359  0.095793299  0.029108221
    -0.400649800 -3.682154200 12.120024600     0.000106639 -0.000131915  0.082471532

 POSITION                                       TOTAL-FORCE (eV/Angst)
 -----------------------------------------------------------------------------------
      5.19859     -2.61246     11.38521        -0.000882      0.000986      0.002998
      6.17247      5.78373     11.18364        -0.000184     -0.000738     -0.000054
      7.04717     -0.22133      2.20328         0.001621     -0.000314     -0.000336
      5.27538      2.92262      2.94511        -0.000416     -0.000012      0.004646
      9.09480      2.46784      3.76276        -0.001980     -0.000833      0.000148
      9.16728     -0.14662      6.15072         0.002030     -0.000990     -0.002579
     -0.06130      3.33975      6.98723         0.000053      0.001094      0.002380
     -0.51779      7.48684      6.91142        -0.001162     -0.000901      0.000747
     -0.01285      6.38616     10.33531        -0.000601     -0.000629      0.001296
      3.47782      5.38521      5.06900        -0.001138      0.001832     -0.000232
      4.96832      7.37044      7.50895         0.001892      0.000465      0.000745
      2.63837      4.99018      8.58114        -0.000644      0.000264      0.001649
      2.29244      0.47041      7.62481        -0.001225     -0.000316      0.001247
      6.27896     -0.06216      8.37118         0.000519     -0.001161     -0.000073
      4.52290      2.29984     10.12319        -0.000993     -0.000076      0.002629
      5.48939      6.36783      1.73335         0.000129      0.001253     -0.001164
      8.05798      2.74826      9.76886         0.000986      0.002582      0.001215
      7.24097      5.28489      4.75464        -0.000700      0.000227      0.000708
      9.56497     -1.66492      9.54614        -0.000382      0.000911      0.001029
      2.35648     -0.57874     11.76707         0.001135      0.000886     -0.000157
      1.69328      5.65946      1.96593         0.000258      0.000219      0.001299
      1.05025      2.51411     10.63156        -0.000857      0.000716      0.001682
      1.52433      9.35678      1.78343         0.000607      0.002874     -0.001253
     -1.42067      7.89679      3.19877        -0.001110      0.002849      0.001203
      0.43375      0.49244      1.31823         0.000080      0.000789     -0.004054
      4.37651     -1.22923      5.29244        -0.000198     -0.002758     -0.000742
      2.34575      1.63471      4.15701         0.001999      0.003990     -0.001306
      0.29512      5.46355      4.69917         0.001552     -0.001255      0.000018
      3.90028     -2.16218      8.57938        -0.000267     -0.003254      0.004148
      0.47446     -0.12606      4.06817        -0.008124     -0.001638      0.001937
      3.76047      1.41777      1.36321         0.005402     -0.008659     -0.007679
      7.94752      1.07064      0.32539        -0.000782      0.001408     -0.002546
      8.28045      2.14204      6.05026        -0.001813     -0.001712     -0.000269
     -1.87332      6.65160      8.76058        -0.001717      0.000916      0.000411
      4.57161      5.01288      7.18751         0.002131     -0.000540     -0.000867
      6.49848      0.99800     10.54755         0.000944     -0.001190      0.002533
      7.01160      4.55343      2.39183        -0.001440     -0.002064     -0.001284
      0.79723      4.48411      0.04084        -0.002144     -0.001253      0.000955
     -0.67580      8.56355      0.77464         0.001325     -0.000846      0.001493
      3.87654      1.03525      5.95772         0.005333      0.000813     -0.002274
      8.52346      3.71239      0.35771        -0.000011     -0.002264     -0.000538
      5.74479      2.66026      6.66945         0.000222      0.001849     -0.003011
      7.02139      4.49795      8.13457         0.002394      0.000869     -0.001287
      3.25080      4.50859     11.90639        -0.000626      0.002276     -0.004143
      5.54049      8.05355      4.41312        -0.001217      0.003335     -0.001269
 -----------------------------------------------------------------------------------
    total drift:                               -0.001377      0.000251     -0.010957
```

Strain 4 is ε₄ = 1.5%.

```
point 1
DAV:  11    -0.732256640626E+03   -0.96788E-06   -0.13465E-05  4872   0.264E-02
   1 F= -.73225664E+03 E0= -.73225664E+03  d E =-.134715E-20
  in kB      -0.85251    -1.32675    -0.44692     0.08385    -3.11870    -0.26694
  largest force 171.1 meV/Å
point 2
DAV:  22    -0.732269570974E+03    0.10167E-05   -0.19495E-06  2792   0.194E-02
   1 F= -.73226957E+03 E0= -.73226957E+03  d E =-.696964E-23
  in kB      -1.12990    -0.68034    -0.71030     0.09647    -0.82477     0.05501
  largest force 13.6 meV/Å
point 3
DAV:  16    -0.732270045264E+03    0.78243E-06   -0.91710E-06  3768   0.162E-02
   1 F= -.73227005E+03 E0= -.73227005E+03  d E =-.203176E-16
  in kB      -1.05797    -0.78298    -0.70653     0.00602    -0.91908     0.10541
  largest force 17.7 meV/Å
point 4
DAV:  18    -0.732270197488E+03   -0.22320E-06   -0.30541E-06  2840   0.212E-02
   1 F= -.73227020E+03 E0= -.73227020E+03  d E =-.610646E-15
  in kB      -1.07375    -0.71994    -0.70821     0.06435    -0.95029     0.06603
  largest force 5.5 meV/Å
point 5
DAV:  16    -0.732270187790E+03    0.17054E-05   -0.41501E-06  2928   0.221E-02
   1 F= -.73227019E+03 E0= -.73227019E+03  d E =-.279493E-14
  in kB      -1.06071    -0.70613    -0.71212     0.09716    -0.93253     0.06478
  largest force 15.6 meV/Å
point 6
DAV:  18    -0.732270064253E+03   -0.53382E-06   -0.15744E-06  2560   0.161E-02
   1 F= -.73227006E+03 E0= -.73227006E+03  d E =-.302035E-14
  in kB      -1.08658    -0.73846    -0.80483     0.11548    -0.89127     0.08097
  largest force 29.6 meV/Å
point 7
DAV:  43    -0.732270338078E+03    0.25848E-06   -0.26039E-06  2480   0.212E-02
   1 F= -.73227034E+03 E0= -.73227034E+03  d E =-.151372E-13
  in kB      -1.09676    -0.79860    -0.77825     0.08218    -0.90921     0.08775
  largest force 11.0 meV/Å
point 8
DAV:  15    -0.732270342387E+03    0.20091E-05   -0.27940E-06  3328   0.325E-02
   1 F= -.73227034E+03 E0= -.73227034E+03  d E =-.705298E-38
  in kB      -1.01031    -0.72386    -0.69942     0.07855    -0.90899     0.08802
  largest force 4.3 meV/Å
point 9
DAV:  14    -0.732270435362E+03   -0.20108E-05   -0.15084E-05  4200   0.285E-02
   1 F= -.73227044E+03 E0= -.73227044E+03  d E =-.651997E-22
  in kB      -1.02824    -0.76544    -0.73818     0.07156    -0.93124     0.08994
  largest force 42.3 meV/Å
point 10
DAV:  16    -0.732270362087E+03   -0.13237E-05   -0.87743E-06  4024   0.262E-02
   1 F= -.73227036E+03 E0= -.73227036E+03  d E =-.305938E-16
  in kB      -1.03968    -0.76184    -0.74743     0.06227    -0.93132     0.10097
  largest force 29.5 meV/Å
point 11
DAV:  19    -0.732270304210E+03   -0.95170E-08   -0.30325E-06  2632   0.206E-02
   1 F= -.73227030E+03 E0= -.73227030E+03  d E =-.773102E-15
  in kB      -1.04071    -0.72656    -0.74331     0.10423    -0.89288     0.08456
  largest force 13.0 meV/Å
point 12
DAV:  33    -0.732249118275E+03   -0.18911E-05   -0.36213E-06  3208   0.195E-02
   1 F= -.73224912E+03 E0= -.73224912E+03  d E =-.315258E-15
  in kB      -1.33430    -0.82876    -0.90768     0.60140    -0.56274    -0.12566
  largest force 68.4 meV/Å
point 13
DAV:  36    -0.732269818015E+03   -0.41773E-06   -0.17902E-06  2512   0.122E-02
   1 F= -.73226982E+03 E0= -.73226982E+03  d E =-.145721E-13
  in kB      -1.11366    -0.77136    -0.76889     0.15595    -0.89523     0.05863
  largest force 32.9 meV/Å
point 14
DAV:  16    -0.732270277398E+03   -0.54621E-06   -0.42119E-06  3136   0.216E-02
   1 F= -.73227028E+03 E0= -.73227028E+03  d E =-.173086E-13
  in kB      -0.99561    -0.70917    -0.69972     0.12493    -0.90921     0.07821
  largest force 32.1 meV/Å
point 15
DAV:  15    -0.732270335634E+03   -0.10982E-05   -0.17799E-06  3136   0.201E-02
   1 F= -.73227034E+03 E0= -.73227034E+03  d E =-.696539E-35
  in kB      -1.05966    -0.76866    -0.75003     0.08117    -0.90691     0.08704
  largest force 4.5 meV/Å
point 16
DAV:  14    -0.732270410526E+03   -0.61473E-06   -0.71004E-06  3928   0.245E-02
   1 F= -.73227041E+03 E0= -.73227041E+03  d E =-.246820E-22
  in kB      -0.99195    -0.71711    -0.70824     0.06147    -0.91590     0.08597
  largest force 22.4 meV/Å
point 17
DAV:  18    -0.732270343882E+03    0.19894E-05   -0.48711E-06  3104   0.184E-02
   1 F= -.73227034E+03 E0= -.73227034E+03  d E =-.117982E-14
  in kB      -0.99588    -0.69971    -0.69675     0.05266    -0.92309     0.09496
  largest force 55.2 meV/Å
point 18
DAV:  26    -0.732270272470E+03    0.72469E-07   -0.18370E-06  2664   0.157E-02
   1 F= -.73227027E+03 E0= -.73227027E+03  d E =-.639077E-12
  in kB      -1.06249    -0.75711    -0.76682     0.10699    -0.91153     0.08155
  largest force 37.6 meV/Å
point 19
DAV:  18    -0.732270365579E+03    0.63622E-06   -0.45175E-06  2824   0.175E-02
   1 F= -.73227037E+03 E0= -.73227037E+03  d E =-.831545E-12
  in kB      -1.00654    -0.72446    -0.71848     0.05526    -0.91592     0.08745
  largest force 20.8 meV/Å
point 20
DAV:  14    -0.732270370211E+03   -0.14452E-06   -0.37059E-06  3024   0.214E-02
   1 F= -.73227037E+03 E0= -.73227037E+03  d E =-.805056E-12
  in kB      -1.03238    -0.75266    -0.74402     0.04020    -0.91786     0.08284
  largest force 11.7 meV/Å
point 21
DAV:  18    -0.732270345974E+03    0.18900E-06   -0.13879E-06  2536   0.150E-02
   1 F= -.73227035E+03 E0= -.73227035E+03  d E =-.109969E-11
  in kB      -1.07084    -0.76894    -0.75302     0.07641    -0.90532     0.08780
  largest force 34.7 meV/Å
point 22
DAV:  14    -0.732270338340E+03   -0.32640E-07   -0.32201E-07  2368   0.590E-03
   1 F= -.73227034E+03 E0= -.73227034E+03  d E =-.114566E-11
  in kB      -1.04491    -0.75305    -0.73219     0.08074    -0.90787     0.08728
  largest force 11.9 meV/Å
```

The last point's cell, positions and forces are:

```
  volume of cell :     1305.86
      direct lattice vectors                 reciprocal lattice vectors
    10.218925700 -0.013825200 -0.013472000     0.097892640  0.017675549  0.008406322
    -1.892849000 10.436759500  0.097609000     0.000166359  0.095582547  0.028100269
    -0.400649800 -3.590335800 12.214832900     0.000106639 -0.000744308  0.081652399

 POSITION                                       TOTAL-FORCE (eV/Angst)
 -----------------------------------------------------------------------------------
      5.20445     -2.52254     11.46437        -0.000944     -0.000817     -0.000124
      6.18835      5.87151     11.35141        -0.000339     -0.000151      0.000001
      7.04281     -0.21686      2.19044        -0.000707      0.001492      0.000582
      5.25715      2.93560      2.99681        -0.001712      0.001449     -0.000681
      9.07535      2.47235      3.82269         0.000586      0.000678      0.000156
      9.15460     -0.11537      6.20778         0.001431      0.000949     -0.000237
     -0.07234      3.37782      7.05080        -0.001212      0.001934     -0.000275
     -0.52954      7.53911      7.05711        -0.000139     -0.002338      0.000371
     -0.02604      6.44532     10.48376        -0.001052      0.000436      0.001253
      3.47942      5.43966      5.16979        -0.000922     -0.002400     -0.000236
      4.96582      7.44108      7.60791         0.000871     -0.000761     -0.000308
      2.64246      5.05415      8.69138         0.000685      0.000241      0.001287
      2.30039      0.52883      7.70291        -0.000744      0.000483     -0.000996
      6.27501      0.00815      8.48685        -0.000154     -0.000170     -0.000590
      4.53895      2.39393     10.25318        -0.001316     -0.002429      0.001603
      5.49810      6.38816      1.80306         0.002403      0.001382     -0.001356
      8.07825      2.81975      9.86066        -0.000602      0.001099      0.000519
      7.24197      5.28660      4.79771         0.000103      0.000438      0.000568
      9.55842     -1.60136      9.62598        -0.001798     -0.001236      0.000876
      2.34945     -0.49460     11.91505         0.000057      0.000486     -0.001904
      1.67124      5.63283      2.05157         0.000354      0.001687     -0.001135
      1.05282      2.60813     10.80860         0.000806     -0.001156     -0.001959
      1.53888      9.35395      1.87176        -0.001223      0.000243     -0.001232
     -1.42198      7.95321      3.31418         0.004644     -0.001095      0.001554
      0.44367      0.50968      1.32783        -0.000108     -0.000795      0.001219
      4.40246     -1.15227      5.35975        -0.002249     -0.000650     -0.001490
      2.34343      1.66588      4.21744        -0.000797      0.001195      0.000914
      0.28679      5.54110      4.80616         0.001387     -0.002693     -0.002034
      3.90212     -2.10830      8.64416        -0.002154      0.000306     -0.000225
      0.44125     -0.06452      4.09608        -0.000351     -0.000319      0.011907
      3.82161      1.40599      1.38046         0.003206     -0.002453     -0.008522
      7.95679      1.06917      0.31392        -0.000097     -0.001164     -0.000678
      8.26861      2.17352      6.12018        -0.000366      0.000097     -0.000700
     -1.89077      6.71478      8.91158        -0.000539      0.000329     -0.001007
      4.57238      5.08062      7.29220         0.000441      0.000280     -0.000752
      6.51261      1.08251     10.65289        -0.000148      0.000940      0.000014
      7.00468      4.55048      2.43453        -0.000587     -0.000537      0.000400
      0.79210      4.47332      0.10885        -0.000260     -0.000826     -0.000211
     -0.67465      8.57739      0.87934        -0.000040      0.001364     -0.000528
      3.87450      1.10517      6.02745        -0.000246      0.000972      0.002215
      8.50740      3.71479      0.38856        -0.000455      0.000367      0.000010
      5.74327      2.72748      6.75992         0.001307      0.000869     -0.000804
      7.01600      4.56116      8.23951         0.000886      0.001397     -0.000700
      3.25396      4.59768     12.04851         0.001026      0.001094      0.004247
      5.55889      8.08005      4.49432         0.001069     -0.000215     -0.001009
 -----------------------------------------------------------------------------------
    total drift:                                0.014501      0.002216      0.002087
```

Strain 4 reversed is ε₄ = −1.5%.

```
point 1
DAV:  15    -0.732257071495E+03   -0.13391E-05   -0.10490E-06  3136   0.124E-02
   1 F= -.73225707E+03 E0= -.73225707E+03  d E =-.116529E-26
  in kB      -0.87796    -0.17237    -1.10924    -0.03568     3.08900     0.25453
  largest force 168.2 meV/Å
point 2
DAV:  17    -0.732270251255E+03    0.45783E-06   -0.21255E-06  3064   0.166E-02
   1 F= -.73227025E+03 E0= -.73227025E+03  d E =-.322422E-22
  in kB      -0.67522    -0.94763    -0.89540    -0.11085     0.83289    -0.06354
  largest force 11.0 meV/Å
point 3
DAV:  19    -0.732270589321E+03    0.74644E-07   -0.33935E-06  2848   0.224E-02
   1 F= -.73227059E+03 E0= -.73227059E+03  d E =-.101675E-18
  in kB      -0.70847    -0.93233    -0.89477    -0.10866     0.81791    -0.07721
  largest force 13.6 meV/Å
point 4
DAV:  23    -0.732270383557E+03    0.16807E-05   -0.11339E-05  3944   0.225E-02
   1 F= -.73227038E+03 E0= -.73227038E+03  d E =-.303123E-16
  in kB      -0.85705    -0.99462    -0.95534    -0.06682     0.81412    -0.08388
  largest force 13.7 meV/Å
point 5
DAV:  26    -0.732270800395E+03   -0.11059E-06   -0.36936E-06  2752   0.176E-02
   1 F= -.73227080E+03 E0= -.73227080E+03  d E =-.546746E-13
  in kB      -0.75092    -0.96696    -0.92697    -0.08663     0.85262    -0.06598
  largest force 62.0 meV/Å
point 6
DAV:  14    -0.732270672948E+03    0.55716E-06   -0.13727E-06  2368   0.148E-02
   1 F= -.73227067E+03 E0= -.73227067E+03  d E =-.355149E-12
  in kB      -0.80439    -0.92264    -0.96150    -0.07964     0.92620    -0.02300
  largest force 13.4 meV/Å
point 7
DAV:  23    -0.732270313572E+03   -0.11147E-05   -0.11814E-05  4120   0.296E-02
   1 F= -.73227031E+03 E0= -.73227031E+03  d E =-.265309E-11
  in kB      -0.72451    -1.05173    -0.88408    -0.08548     0.75907    -0.11526
  largest force 51.0 meV/Å
point 8
DAV:  16    -0.732270785831E+03    0.16970E-05   -0.38567E-06  2728   0.208E-02
   1 F= -.73227079E+03 E0= -.73227079E+03  d E =-.493108E-11
  in kB      -0.78837    -0.97147    -0.94774    -0.08242     0.86116    -0.05372
  largest force 19.1 meV/Å
point 9
DAV:  30    -0.732270525867E+03    0.86818E-06   -0.16983E-05  4832   0.208E-02
   1 F= -.73227053E+03 E0= -.73227053E+03  d E =-.857872E-11
  in kB      -0.74281    -1.07094    -0.92841    -0.08584     0.72000    -0.15904
  largest force 22.2 meV/Å
point 10
DAV:  15    -0.732270674449E+03    0.11246E-05   -0.99830E-07  3136   0.155E-02
   1 F= -.73227067E+03 E0= -.73227067E+03  d E =-.115260E-15
  in kB      -0.82223    -0.93949    -0.98539    -0.08004     0.92576    -0.02153
  largest force 17.7 meV/Å
point 11
DAV:  17    -0.732270818364E+03    0.15627E-05   -0.28505E-06  2952   0.169E-02
   1 F= -.73227082E+03 E0= -.73227082E+03  d E =-.884264E-16
  in kB      -0.74530    -0.97496    -0.87566    -0.12396     0.84334    -0.08238
  largest force 18.5 meV/Å
point 12
DAV:  16    -0.732270756130E+03    0.12965E-05   -0.75093E-06  4064   0.229E-02
   1 F= -.73227076E+03 E0= -.73227076E+03  d E =-.515250E-14
  in kB      -0.83516    -1.05209    -0.94030    -0.14036     0.77648    -0.11064
  largest force 51.7 meV/Å
point 13
DAV:  17    -0.732270793959E+03   -0.98758E-06   -0.73861E-06  3904   0.306E-02
   1 F= -.73227079E+03 E0= -.73227079E+03  d E =-.368349E-13
  in kB      -0.78099    -0.93052    -0.88926    -0.08283     0.83063    -0.08186
  largest force 21.5 meV/Å
point 14
DAV:  23    -0.732270784853E+03   -0.17097E-05   -0.20553E-05  5520   0.314E-02
   1 F= -.73227078E+03 E0= -.73227078E+03  d E =-.139032E-11
  in kB      -0.77254    -0.99464    -0.87854    -0.09922     0.82774    -0.07205
  largest force 18.0 meV/Å
point 15
DAV:  24    -0.732255931477E+03   -0.13147E-05   -0.10901E-05  4296   0.272E-02
   1 F= -.73225593E+03 E0= -.73225593E+03  d E =-.193349E-11
  in kB      -0.51697    -1.26431    -0.71935    -0.23926     0.83638    -0.08470
  largest force 61.5 meV/Å
point 16
DAV:  20    -0.732270488075E+03    0.19512E-05   -0.68036E-06  3840   0.298E-02
   1 F= -.73227049E+03 E0= -.73227049E+03  d E =-.333613E-11
  in kB      -0.63704    -0.91268    -0.79840    -0.15113     0.82440    -0.10614
  largest force 145.2 meV/Å
point 17
DAV:  20    -0.732270751644E+03   -0.13936E-06   -0.35730E-06  2976   0.193E-02
   1 F= -.73227075E+03 E0= -.73227075E+03  d E =-.681876E-11
  in kB      -0.72596    -0.97185    -0.84462    -0.11586     0.82576    -0.07996
  largest force 11.4 meV/Å
point 18
DAV:  17    -0.732270662554E+03   -0.26800E-06   -0.49990E-06  3048   0.194E-02
   1 F= -.73227066E+03 E0= -.73227066E+03  d E =-.797785E-11
  in kB      -0.72185    -0.97257    -0.85915    -0.11994     0.83297    -0.07968
  largest force 19.1 meV/Å
point 19
DAV:  14    -0.732270776897E+03    0.33940E-06   -0.16308E-06  2552   0.178E-02
   1 F= -.73227078E+03 E0= -.73227078E+03  d E =-.728759E-11
  in kB      -0.73612    -0.97168    -0.86326    -0.11067     0.82629    -0.08488
  largest force 11.0 meV/Å
point 20
DAV:  14    -0.732270776467E+03   -0.44842E-07   -0.27954E-07  2368   0.725E-03
   1 F= -.73227078E+03 E0= -.73227078E+03  d E =-.748680E-11
  in kB      -0.74241    -0.98037    -0.86871    -0.10997     0.82763    -0.08091
  largest force 12.9 meV/Å
```

The last point's cell, positions and forces are:

```
  volume of cell :     1305.86
      direct lattice vectors                 reciprocal lattice vectors
    10.218925700 -0.013624600 -0.013266200     0.097892640  0.017803639  0.008672416
    -1.892849000 10.436469500 -0.058940200     0.000166359  0.096014828  0.029537250
    -0.400649800 -3.773972600 12.270065300     0.000106639  0.000480464  0.081650420

 POSITION                                       TOTAL-FORCE (eV/Angst)
 -----------------------------------------------------------------------------------
      5.20074     -2.70877     11.54448        -0.000985      0.000647      0.000707
      6.19831      5.72001     11.22372        -0.000207      0.000133      0.000700
      7.10283     -0.26241      2.19160        -0.000499      0.000882      0.000498
      5.27927      2.86122      2.96942        -0.000377      0.000763     -0.001150
      9.08375      2.44467      3.77880        -0.000557      0.001544      0.000626
      9.18096     -0.17516      6.17894         0.000489      0.000157      0.001029
     -0.05329      3.31597      6.99961        -0.000655     -0.000303      0.000260
     -0.50264      7.43423      6.96144         0.000035      0.001552      0.000238
     -0.02207      6.30942     10.38308         0.000640      0.000643      0.000307
      3.44542      5.30541      5.11588        -0.000640     -0.000885      0.000208
      4.96710      7.30866      7.51022        -0.000389      0.000380      0.000481
      2.66966      4.92009      8.66205        -0.000147      0.000430      0.000503
      2.30846      0.43335      7.71639        -0.000616      0.000167     -0.000145
      6.30233     -0.11805      8.44131        -0.000202     -0.000320      0.001094
      4.56971      2.20723     10.24689        -0.000576      0.000363     -0.000545
      5.40769      6.30684      1.74537        -0.000017      0.000306      0.000082
      8.09451      2.69853      9.79567        -0.000486     -0.000054     -0.000153
      7.21658      5.26832      4.73475        -0.000101     -0.000159      0.000034
      9.56758     -1.72153      9.65521        -0.000808     -0.000344     -0.000359
      2.35152     -0.67558     11.92227         0.000231      0.000478     -0.000110
      1.68414      5.63413      1.98898        -0.000989     -0.000151      0.000644
      1.05820      2.42081     10.80100         0.000225      0.000180     -0.000249
      1.53337      9.34439      1.71753         0.000240      0.000145     -0.000345
     -1.45000      7.87612      3.10946         0.000429      0.000251      0.000918
      0.45694      0.50481      1.31635         0.000074      0.000465      0.000001
      4.34281     -1.30808      5.36713         0.000132      0.000321      0.000224
      2.34195      1.57300      4.22380        -0.000107     -0.001373      0.000509
      0.26075      5.45383      4.70091         0.000620      0.002985      0.000332
      3.90733     -2.21081      8.72672        -0.000892      0.000196      0.001234
      0.42166     -0.14020      4.04415         0.011677     -0.002242     -0.005126
      3.74255      1.40925      1.36736        -0.001770     -0.004086     -0.004753
      7.95415      1.07766      0.32113        -0.001588     -0.000657      0.002366
      8.28852      2.11074      6.07260        -0.000279      0.001023      0.002125
     -1.86968      6.59161      8.79945         0.001686     -0.000056      0.000220
      4.56724      4.94767      7.22090         0.000057     -0.001916      0.001091
      6.57584      0.93832     10.61078        -0.000939      0.002189     -0.001671
      6.97217      4.52465      2.37555        -0.001080      0.001652     -0.000162
      0.79022      4.47680      0.05547        -0.000319     -0.001120     -0.000945
     -0.66902      8.56642      0.69954        -0.000085      0.000028      0.000065
      3.87065      0.96728      6.01930        -0.000919     -0.002468      0.000068
      8.49638      3.73157      0.32909         0.002760     -0.001377     -0.001827
      5.74844      2.59762      6.69887         0.000569     -0.000922     -0.001258
      7.02830      4.44300      8.14839        -0.000830     -0.000376      0.002194
      3.28782      4.42843     11.99541        -0.002411      0.001755      0.000284
      5.49190      8.02375      4.39917        -0.000392     -0.000828     -0.000241
 -----------------------------------------------------------------------------------
    total drift:                                0.001102      0.001498     -0.012078
```

Strain 5 is ε₅ = 1.5%.

```
point 1
DAV:  17    -0.732254508142E+03    0.10451E-05   -0.40439E-06  3496   0.221E-02
   1 F= -.73225451E+03 E0= -.73225451E+03  d E =-.127147E-23
  in kB      -1.06855    -0.67973    -0.56585    -0.12643    -0.28571    -3.46651
  largest force 232.2 meV/Å
point 2
DAV:  16    -0.732270316471E+03    0.16022E-06   -0.30300E-06  3104   0.209E-02
   1 F= -.73227032E+03 E0= -.73227032E+03  d E =-.603547E-39
  in kB      -0.92811    -0.81763    -0.63798    -0.12826     0.05464    -0.71797
  largest force 16.7 meV/Å
point 3
DAV:  24    -0.732270497815E+03   -0.21383E-05   -0.19310E-06  2632   0.176E-02
   1 F= -.73227050E+03 E0= -.73227050E+03  d E =-.964460E-29
  in kB      -0.91147    -0.89640    -0.78555    -0.16096     0.09882    -0.85954
  largest force 28.5 meV/Å
point 4
DAV:  22    -0.732270872190E+03   -0.48434E-06   -0.13827E-05  4608   0.324E-02
   1 F= -.73227087E+03 E0= -.73227087E+03  d E =-.133364E-24
  in kB      -0.94091    -0.86483    -0.74415    -0.14616     0.06660    -0.86079
  largest force 10.2 meV/Å
point 5
DAV:  18    -0.732270922907E+03    0.37590E-06   -0.35647E-06  3104   0.192E-02
   1 F= -.73227092E+03 E0= -.73227092E+03  d E =-.324782E-21
  in kB      -0.91239    -0.93489    -0.78640    -0.10122     0.06029    -0.77420
  largest force 9.8 meV/Å
point 6
DAV:  26    -0.732270480729E+03    0.20756E-05   -0.10560E-05  3672   0.245E-02
   1 F= -.73227048E+03 E0= -.73227048E+03  d E =-.423327E-17
  in kB      -1.11339    -1.25566    -1.05476    -0.03531     0.06519    -0.62088
  largest force 71.3 meV/Å
point 7
DAV:  23    -0.732271058514E+03   -0.15723E-05   -0.31854E-06  3080   0.264E-02
   1 F= -.73227106E+03 E0= -.73227106E+03  d E =-.351443E-13
  in kB      -1.04889    -1.10337    -0.93513    -0.06997     0.06797    -0.69438
  largest force 91.8 meV/Å
point 8
DAV:  17    -0.732269964127E+03   -0.11266E-05   -0.12647E-05  4728   0.265E-02
   1 F= -.73226996E+03 E0= -.73226996E+03  d E =-.397437E-12
  in kB      -0.73154    -0.88319    -0.64723    -0.03950     0.06967    -0.51844
  largest force 92.6 meV/Å
point 9
DAV:  14    -0.732270912700E+03   -0.10693E-06   -0.10240E-05  3760   0.231E-02
   1 F= -.73227091E+03 E0= -.73227091E+03  d E =-.511445E-12
  in kB      -0.84017    -0.94420    -0.78161    -0.07623     0.09390    -0.64934
  largest force 18.1 meV/Å
point 10
DAV:  16    -0.732271039480E+03   -0.70316E-06   -0.13849E-06  2512   0.138E-02
   1 F= -.73227104E+03 E0= -.73227104E+03  d E =-.401517E-12
  in kB      -0.84453    -0.92619    -0.76262    -0.08665     0.07642    -0.69727
  largest force 37.8 meV/Å
point 11
DAV:  16    -0.732271034268E+03    0.12211E-05   -0.12003E-06  3136   0.149E-02
   1 F= -.73227103E+03 E0= -.73227103E+03  d E =-.848389E-17
  in kB      -0.88260    -0.95494    -0.79244    -0.08065     0.07393    -0.68969
  largest force 8.9 meV/Å
point 12
DAV:  18    -0.732271145866E+03   -0.44209E-06   -0.19238E-06  2656   0.196E-02
   1 F= -.73227115E+03 E0= -.73227115E+03  d E =-.281222E-26
  in kB      -0.92372    -0.96583    -0.82710    -0.09654     0.10477    -0.75813
  largest force 5.4 meV/Å
point 13
DAV:  14    -0.732271146179E+03   -0.32851E-07   -0.32067E-07  2560   0.771E-03
   1 F= -.73227115E+03 E0= -.73227115E+03  d E =-.151076E-24
  in kB      -0.92172    -0.96238    -0.82182    -0.09729     0.10357    -0.76180
  largest force 13.2 meV/Å
```

The last point's cell, positions and forces are:

```
  volume of cell :     1305.86
      direct lattice vectors                 reciprocal lattice vectors
    10.218825400 -0.013724900  0.063272800     0.097834102  0.017738597  0.007805133
    -1.892704000 10.436614500  0.005138000    -0.000049772  0.095793299  0.028817512
    -0.308831400 -3.682154200 12.239444200    -0.000505740 -0.000131914  0.081650610

 POSITION                                       TOTAL-FORCE (eV/Angst)
 -----------------------------------------------------------------------------------
      5.31074     -2.62002     11.52178        -0.000103     -0.000144      0.000365
      6.29296      5.77950     11.36425        -0.000045      0.000666     -0.000661
      7.02780     -0.21929      2.25589         0.000101      0.000059     -0.000338
      5.25966      2.93621      3.00603        -0.001040     -0.000442     -0.000869
      9.11249      2.46454      3.85969         0.000619     -0.000844     -0.000219
      9.23187     -0.13583      6.27100         0.000780      0.001099     -0.000025
     -0.00437      3.35739      7.00168         0.000675      0.000795     -0.000392
     -0.45548      7.48539      7.00321         0.000142      0.001214     -0.000335
      0.01778      6.37112     10.42316         0.000230      0.000235     -0.000884
      3.49881      5.38119      5.19191         0.000523      0.000777     -0.000705
      5.02286      7.37002      7.60206         0.000650      0.000686      0.000506
      2.71507      4.98003      8.72791         0.000823      0.001524     -0.000676
      2.36007      0.48548      7.74027         0.001441     -0.000814     -0.000360
      6.35434     -0.05401      8.50511         0.000340      0.000050      0.000532
      4.63592      2.27465     10.31935         0.001317      0.000203     -0.000369
      5.50258      6.39014      1.82535         0.001028      0.000645     -0.000435
      8.16179      2.75768      9.87880         0.000788      0.000219     -0.000613
      7.24885      5.27520      4.82623         0.000952     -0.000401     -0.000539
      9.60707     -1.67105      9.70960         0.001271      0.000454      0.000268
      2.43267     -0.61617     11.89056        -0.000483     -0.001557      0.001386
      1.73280      5.59700      2.01355         0.000711     -0.001558      0.000894
      1.13914      2.52198     10.81064         0.000255     -0.001167      0.000648
      1.51920      9.36390      1.78529        -0.000623     -0.000464      0.000084
     -1.41009      7.89970      3.20845         0.000495      0.001662     -0.000328
      0.43103      0.49950      1.34553         0.001659     -0.000222      0.000128
      4.42002     -1.22560      5.38480         0.000190     -0.000118      0.001011
      2.38327      1.62351      4.25112         0.000611     -0.001302     -0.000468
      0.31249      5.50558      4.73496        -0.003061     -0.001918      0.000498
      3.95603     -2.15664      8.72108        -0.000179      0.002157      0.002136
      0.50717     -0.12129      4.08328        -0.010585      0.004373     -0.001673
      3.82128      1.42051      1.38131        -0.005805     -0.009383      0.007177
      7.95410      1.07279      0.38758        -0.000768     -0.000367     -0.000996
      8.33422      2.14770      6.15969         0.000013      0.000725      0.000332
     -1.83311      6.64274      8.83562         0.000387      0.000978     -0.000024
      4.61917      5.01079      7.29672         0.001459      0.000173     -0.000521
      6.63614      0.99259     10.67896         0.001377      0.000999     -0.001246
      7.00842      4.55570      2.45966         0.000579      0.001295     -0.001297
      0.80188      4.46676      0.07995         0.001200     -0.000841     -0.000938
     -0.68300      8.57548      0.77163         0.000239     -0.000331      0.000523
      3.92176      1.04060      6.04747        -0.000689     -0.000503      0.000473
      8.50957      3.72347      0.41517         0.000286      0.000835      0.000447
      5.79447      2.65836      6.77458         0.001255      0.001655     -0.001183
      7.06819      4.49153      8.24805         0.000707      0.000110     -0.001790
      3.36552      4.50304     12.06457         0.000026     -0.000666      0.000391
      5.58282      8.07830      4.49828         0.000254     -0.000547      0.000084
 -----------------------------------------------------------------------------------
    total drift:                               -0.020565     -0.005371      0.007917
```

Strain 5 reversed is ε₅ = −1.5%.

```
point 1
DAV:  17    -0.732254719124E+03   -0.52049E-06   -0.72620E-07  2968   0.111E-02
   1 F= -.73225472E+03 E0= -.73225472E+03  d E =-.697197E-31
  in kB      -0.55017    -0.88431    -0.91270     0.16998     0.23437     3.44838
  largest force 225.8 meV/Å
point 2
DAV:  15    -0.732270464227E+03   -0.92776E-06   -0.33580E-06  3248   0.269E-02
   1 F= -.73227046E+03 E0= -.73227046E+03  d E =-.383201E-18
  in kB      -0.75087    -0.83903    -0.84768     0.16374    -0.07699     0.76496
  largest force 14.4 meV/Å
point 3
DAV:  13    -0.732270661836E+03   -0.22410E-05   -0.22320E-06  2952   0.179E-02
   1 F= -.73227066E+03 E0= -.73227066E+03  d E =-.676157E-15
  in kB      -0.85285    -0.82356    -0.84962     0.12125    -0.13670     0.87932
  largest force 14.6 meV/Å
point 4
DAV:  19    -0.732270827902E+03   -0.17613E-05   -0.62575E-06  3344   0.255E-02
   1 F= -.73227083E+03 E0= -.73227083E+03  d E =-.622258E-13
  in kB      -0.76769    -0.76426    -0.77941     0.10703    -0.10166     0.88389
  largest force 25.0 meV/Å
point 5
DAV:  20    -0.732266657853E+03   -0.12719E-05   -0.12796E-05  4200   0.303E-02
   1 F= -.73226666E+03 E0= -.73226666E+03  d E =-.894978E-12
  in kB      -0.93720    -0.80756    -1.08179     0.09416     0.01864     0.77635
  largest force 40.8 meV/Å
point 6
DAV:  15    -0.732270833575E+03    0.16827E-05   -0.19329E-06  3136   0.199E-02
   1 F= -.73227083E+03 E0= -.73227083E+03  d E =-.182541E-22
  in kB      -0.81118    -0.80670    -0.83128     0.11103    -0.10463     0.88781
  largest force 5.6 meV/Å
point 7
DAV:  18    -0.732271011016E+03   -0.47388E-06   -0.70000E-06  3928   0.235E-02
   1 F= -.73227101E+03 E0= -.73227101E+03  d E =-.225038E-23
  in kB      -0.67521    -0.60005    -0.72592     0.11458    -0.08718     0.80115
  largest force 24.6 meV/Å
point 8
DAV:  15    -0.732271062882E+03   -0.10096E-05   -0.20007E-05  4816   0.261E-02
   1 F= -.73227106E+03 E0= -.73227106E+03  d E =-.897218E-19
  in kB      -0.56178    -0.54214    -0.57017     0.13845    -0.10071     0.78580
  largest force 42.5 meV/Å
point 9
DAV:  18    -0.732270877256E+03   -0.47416E-06   -0.14354E-06  2560   0.152E-02
   1 F= -.73227088E+03 E0= -.73227088E+03  d E =-.808397E-16
  in kB      -0.83931    -0.81876    -0.87335     0.11507    -0.11467     0.84282
  largest force 11.8 meV/Å
point 10
DAV:  17    -0.732270978324E+03   -0.11644E-06   -0.12342E-06  2560   0.164E-02
   1 F= -.73227098E+03 E0= -.73227098E+03  d E =-.477579E-14
  in kB      -0.81525    -0.78024    -0.83699     0.13687    -0.09266     0.80382
  largest force 4.3 meV/Å
point 11
DAV:  14    -0.732270985307E+03   -0.84627E-07   -0.89742E-06  3560   0.238E-02
   1 F= -.73227099E+03 E0= -.73227099E+03  d E =-.589063E-13
  in kB      -0.96860    -0.93199    -0.97406     0.16496    -0.09576     0.80706
  largest force 25.5 meV/Å
point 12
DAV:  17    -0.732270867311E+03    0.13548E-05   -0.45892E-06  2704   0.192E-02
   1 F= -.73227087E+03 E0= -.73227087E+03  d E =-.418899E-12
  in kB      -0.92292    -0.89303    -0.94402     0.16605    -0.09921     0.83020
  largest force 8.9 meV/Å
point 13
DAV:  16    -0.732270983914E+03   -0.63196E-06   -0.63331E-06  3584   0.255E-02
   1 F= -.73227098E+03 E0= -.73227098E+03  d E =-.945542E-12
  in kB      -0.88618    -0.83281    -0.89272     0.15639    -0.09858     0.81506
  largest force 8.2 meV/Å
point 14
DAV:  14    -0.732271010054E+03    0.50775E-06   -0.10341E-06  2368   0.103E-02
   1 F= -.73227101E+03 E0= -.73227101E+03  d E =-.166287E-11
  in kB      -0.85023    -0.79906    -0.86945     0.14775    -0.10213     0.81258
  largest force 12.0 meV/Å
point 15
DAV:  19    -0.732271021441E+03    0.87205E-06   -0.12662E-06  2368   0.130E-02
   1 F= -.73227102E+03 E0= -.73227102E+03  d E =-.235277E-11
  in kB      -0.76659    -0.71568    -0.81098     0.13311    -0.11343     0.81396
  largest force 61.4 meV/Å
point 16
DAV:  17    -0.732270791705E+03   -0.17354E-05   -0.11932E-05  4376   0.325E-02
   1 F= -.73227079E+03 E0= -.73227079E+03  d E =-.367134E-11
  in kB      -0.92754    -0.96337    -0.99424     0.10582    -0.12139     0.81387
  largest force 55.1 meV/Å
point 17
DAV:  18    -0.732271023054E+03   -0.19844E-05   -0.14614E-06  2536   0.158E-02
   1 F= -.73227102E+03 E0= -.73227102E+03  d E =-.428714E-11
  in kB      -0.76758    -0.73221    -0.79474     0.13506    -0.11927     0.78191
  largest force 42.0 meV/Å
point 18
DAV:  14    -0.732270990834E+03    0.75361E-06   -0.13380E-05  3792   0.188E-02
   1 F= -.73227099E+03 E0= -.73227099E+03  d E =-.486442E-11
  in kB      -0.85907    -0.79851    -0.88002     0.12375    -0.09391     0.79969
  largest force 24.7 meV/Å
point 19
DAV:  16    -0.732270963813E+03    0.11272E-05   -0.56461E-06  3000   0.188E-02
   1 F= -.73227096E+03 E0= -.73227096E+03  d E =-.545103E-11
  in kB      -0.89138    -0.83307    -0.90223     0.11712    -0.08305     0.80388
  largest force 11.1 meV/Å
point 20
DAV:  14    -0.732270978290E+03   -0.44165E-06   -0.41648E-06  3368   0.197E-02
   1 F= -.73227098E+03 E0= -.73227098E+03  d E =-.501893E-11
  in kB      -0.83388    -0.79645    -0.85586     0.13505    -0.09279     0.80753
  largest force 4.1 meV/Å
point 21
DAV:  14    -0.732270978655E+03    0.15891E-07   -0.22769E-07  2368   0.728E-03
   1 F= -.73227098E+03 E0= -.73227098E+03  d E =-.532621E-11
  in kB      -0.83658    -0.79708    -0.85691     0.13753    -0.09378     0.80467
  largest force 6.4 meV/Å
```

The last point's cell, positions and forces are:

```
  volume of cell :     1305.86
      direct lattice vectors                 reciprocal lattice vectors
    10.219026000 -0.013724900 -0.090011000     0.097962192  0.017738596  0.009273606
    -1.892994000 10.436614500  0.033530800     0.000382509  0.095793299  0.028820007
    -0.492468200 -3.682154200 12.245454000     0.000719030 -0.000131915  0.081652209

 POSITION                                       TOTAL-FORCE (eV/Angst)
 -----------------------------------------------------------------------------------
      5.10609     -2.60352     11.46354        -0.000345      0.000879      0.000426
      6.08993      5.80365     11.22003         0.000224     -0.000758      0.000578
      7.09108     -0.24642      2.12426        -0.000607     -0.000497      0.000345
      5.25887      2.88284      2.95313         0.000180     -0.000212      0.001403
      9.04627      2.45408      3.74486         0.000115      0.000146      0.000401
      9.10507     -0.15527      6.12019         0.000566      0.000119      0.000777
     -0.12527      3.33914      7.05320        -0.000229     -0.000083      0.000184
     -0.58776      7.48346      7.01378         0.000339      0.000039      0.000201
     -0.06634      6.38443     10.44618         0.000533     -0.000131      0.000691
      3.42960      5.36806      5.09342        -0.000171     -0.000130      0.000217
      4.91863      7.38080      7.51089         0.000086      0.000645      0.000532
      2.59971      4.99720      8.62223        -0.000527      0.000061      0.000319
      2.24737      0.47412      7.67536        -0.001162      0.000218     -0.000032
      6.21759     -0.05543      8.42376        -0.000839     -0.001041      0.000063
      4.46224      2.32242     10.18442         0.000343      0.000274      0.000330
      5.42319      6.32413      1.71458        -0.000533      0.001102      0.000460
      8.00120      2.75712      9.78896         0.000391     -0.000481      0.001391
      7.20622      5.28089      4.70984        -0.000703      0.000010     -0.000101
      9.51222     -1.65774      9.57724        -0.000504     -0.000478      0.000700
      2.26124     -0.56042     11.94383         0.000067     -0.001190      0.000038
      1.63089      5.67274      2.01970        -0.000141      0.001075      0.001523
      0.96904      2.50425     10.79405        -0.000456      0.000799     -0.000382
      1.54652      9.34117      1.80430         0.000796     -0.001116     -0.000539
     -1.45183      7.92451      3.22633         0.000170     -0.000910     -0.000474
      0.45324      0.50543      1.31306        -0.000428     -0.000497     -0.001191
      4.32541     -1.23383      5.33790         0.000271     -0.000277      0.000652
      2.30357      1.62038      4.19150        -0.001485      0.000365      0.000600
      0.24128      5.48567      4.76901         0.000405     -0.000203      0.001083
      3.85177     -2.17076      8.63063         0.001233      0.000534      0.001543
      0.38473     -0.09832      4.08140         0.001116      0.000447      0.001413
      3.79141      1.38465      1.33393         0.003900     -0.000396     -0.005055
      7.96436      1.07293      0.24995        -0.000222      0.000603     -0.000070
      8.22301      2.13573      6.03410        -0.000193      0.001310      0.000382
     -1.93046      6.65907      8.87999         0.000373      0.001279     -0.001014
      4.52551      5.01878      7.21484        -0.001651      0.000410      0.000240
      6.44010      1.02179     10.58990        -0.000313      0.000192     -0.000206
      6.96977      4.52413      2.35289        -0.001021      0.002178     -0.000396
      0.78029      4.48350      0.08297        -0.000080     -0.000460     -0.001256
     -0.66688      8.56609      0.81302        -0.002515      0.000952     -0.002160
      3.82402      1.03308      5.99852         0.000185     -0.000492      0.001603
      8.49465      3.72461      0.30593         0.000975     -0.003635     -0.001137
      5.69793      2.66537      6.68634         0.000852     -0.000315      0.000035
      6.97384      4.50598      8.15146         0.001805      0.002744     -0.004652
      3.16772      4.52706     11.97739        -0.000067     -0.003053      0.003050
      5.46911      8.03265      4.39095        -0.000734     -0.000023     -0.002514
 -----------------------------------------------------------------------------------
    total drift:                                0.014301      0.002155     -0.006293
```

Strain 6 is ε₆ = 1.5%.

```
point 1
DAV:  13    -0.732252165141E+03   -0.21279E-05   -0.14670E-05  4632   0.515E-02
   1 F= -.73225217E+03 E0= -.73225217E+03  d E =-.170035E-23
  in kB      -1.01821    -0.46220    -0.96537    -3.90630     0.05055    -0.14202
  largest force 192.1 meV/Å
point 2
DAV:  34    -0.732269866774E+03   -0.19757E-06   -0.34372E-06  2992   0.166E-02
   1 F= -.73226987E+03 E0= -.73226987E+03  d E =-.163545E-19
  in kB      -0.81548    -0.58673    -0.58436    -0.79260     0.08774    -0.13755
  largest force 51.2 meV/Å
point 3
DAV:  23    -0.732266443026E+03    0.13129E-05   -0.89793E-06  3912   0.242E-02
   1 F= -.73226644E+03 E0= -.73226644E+03  d E =-.379358E-14
  in kB      -1.15330    -0.96611    -0.81462    -0.97330    -0.16442    -0.11036
  largest force 65.2 meV/Å
point 4
DAV:  29    -0.732270079514E+03   -0.20256E-06   -0.30174E-06  2808   0.169E-02
   1 F= -.73227008E+03 E0= -.73227008E+03  d E =-.625613E-12
  in kB      -1.07728    -0.83621    -0.82944    -1.13493     0.00022    -0.15682
  largest force 8.6 meV/Å
point 5
DAV:  18    -0.732270114343E+03   -0.84532E-07   -0.12866E-06  2560   0.137E-02
   1 F= -.73227011E+03 E0= -.73227011E+03  d E =-.721988E-12
  in kB      -1.06059    -0.83031    -0.80433    -1.07716     0.03513    -0.16919
  largest force 20.2 meV/Å
point 6
DAV:  24    -0.732270228321E+03    0.21242E-06   -0.64417E-06  3184   0.216E-02
   1 F= -.73227023E+03 E0= -.73227023E+03  d E =-.244884E-12
  in kB      -1.04350    -0.84292    -0.78073    -0.91505     0.05985    -0.12263
  largest force 17.8 meV/Å
point 7
DAV:  14    -0.732270233051E+03   -0.14717E-05   -0.47063E-06  3520   0.267E-02
   1 F= -.73227023E+03 E0= -.73227023E+03  d E =-.431815E-42
  in kB      -1.07131    -0.87255    -0.80896    -0.91500     0.06047    -0.12213
  largest force 13.0 meV/Å
point 8
DAV:  29    -0.732270663789E+03    0.99003E-06   -0.10057E-05  4096   0.224E-02
   1 F= -.73227066E+03 E0= -.73227066E+03  d E =-.797731E-13
  in kB      -1.41957    -1.18722    -1.14710    -0.92584     0.05351    -0.13952
  largest force 266.6 meV/Å
point 9
DAV:  29    -0.732260096223E+03    0.15683E-05   -0.45069E-06  3016   0.249E-02
   1 F= -.73226010E+03 E0= -.73226010E+03  d E =-.566012-119
  in kB      -1.09415    -0.80648    -0.85316    -0.97925     0.01230    -0.14516
  largest force 62.7 meV/Å
point 10
DAV:  14    -0.732270358850E+03   -0.18286E-06   -0.48891E-07  2752   0.847E-03
   1 F= -.73227036E+03 E0= -.73227036E+03  d E =-.251019E-25
  in kB      -1.07216    -0.84973    -0.78695    -0.95075     0.06000    -0.13790
  largest force 22.3 meV/Å
point 11
DAV:  17    -0.732270498534E+03   -0.76923E-06   -0.52476E-06  3304   0.176E-02
   1 F= -.73227050E+03 E0= -.73227050E+03  d E =-.191965E-16
  in kB      -1.06139    -0.83444    -0.79964    -0.92150     0.05937    -0.13139
  largest force 21.4 meV/Å
point 12
DAV:  14    -0.732270525524E+03    0.21835E-07   -0.15642E-06  3184   0.197E-02
   1 F= -.73227053E+03 E0= -.73227053E+03  d E =-.262840E-39
  in kB      -1.06701    -0.85356    -0.82672    -0.90353     0.05515    -0.11756
  largest force 3.2 meV/Å
point 13
DAV:  14    -0.732270523925E+03    0.47192E-07   -0.25809E-07  2752   0.712E-03
   1 F= -.73227052E+03 E0= -.73227052E+03  d E =-.100285E-30
  in kB      -1.07228    -0.85877    -0.83027    -0.90355     0.05474    -0.11754
  largest force 4.9 meV/Å
```

The last point's cell, positions and forces are:

```
  volume of cell :     1305.86
      direct lattice vectors                 reciprocal lattice vectors
    10.218822800  0.062917000 -0.013369100     0.097765100  0.017005358  0.008538889
    -1.814574400 10.422418100  0.019334400    -0.000552121  0.095797440  0.028817139
    -0.428266000 -3.685159100 12.242449100     0.000107634 -0.000132722  0.081646817

 POSITION                                       TOTAL-FORCE (eV/Angst)
 -----------------------------------------------------------------------------------
      5.20101     -2.55634     11.48879        -0.000339     -0.000270     -0.001481
      6.25890      5.82487     11.30112         0.001261     -0.000064      0.000578
      7.06331     -0.17094      2.18620         0.000277     -0.000403      0.000561
      5.27097      2.96497      2.96986        -0.000933      0.000060      0.001045
      9.09477      2.51099      3.79758         0.000257      0.000059      0.000476
      9.19552     -0.08816      6.19785         0.000203     -0.000631     -0.000492
     -0.05200      3.33240      7.02640         0.000188     -0.000124     -0.000253
     -0.46017      7.46748      7.02052         0.001088     -0.000098     -0.000901
      0.02067      6.35051     10.44210         0.000416     -0.000910      0.000152
      3.50385      5.43317      5.13332         0.000503      0.000094     -0.000292
      5.00481      7.41485      7.57014        -0.000089      0.000323     -0.000374
      2.67700      5.02077      8.65337        -0.000045      0.000306      0.000152
      2.30532      0.52657      7.70270         0.000740     -0.000753      0.000234
      6.27705     -0.00705      8.44842        -0.000693     -0.000899      0.000351
      4.55642      2.34535     10.23895        -0.000516     -0.000485     -0.000336
      5.48273      6.42029      1.77856         0.001411      0.000051     -0.000458
      8.09596      2.79208      9.82678         0.000796     -0.000120      0.000118
      7.26095      5.33149      4.75692         0.001031      0.001373     -0.000455
      9.52589     -1.61340      9.64489        -0.001111     -0.001206     -0.000480
      2.33374     -0.59668     11.90460        -0.000355     -0.001141     -0.001021
      1.70657      5.61022      2.02873         0.000835      0.000483     -0.000283
      1.06790      2.53115     10.82796        -0.000168      0.000494     -0.000595
      1.61639      9.34930      1.81282         0.000564      0.000143     -0.000241
     -1.36524      7.90906      3.23251        -0.000315     -0.000528     -0.000024
      0.45512      0.50162      1.32934        -0.000814      0.000406     -0.000077
      4.36447     -1.18246      5.36462         0.001295     -0.000177     -0.000124
      2.36131      1.66968      4.21844        -0.000060      0.000556     -0.000232
      0.30925      5.47067      4.75826        -0.001172     -0.000505      0.000280
      3.86349     -2.11233      8.69612        -0.000307     -0.000066      0.002160
      0.50608     -0.10045      4.09699        -0.003586     -0.001665      0.000643
      3.83467      1.41210      1.36630        -0.001829      0.001073      0.002007
      7.98337      1.13119      0.32090         0.001996      0.001239     -0.001214
      8.29758      2.19309      6.09147         0.002791      0.000907      0.000559
     -1.82954      6.61409      8.85556        -0.000945     -0.001283     -0.001268
      4.60215      5.06095      7.24749         0.000307      0.000695      0.000269
      6.54277      1.04844     10.62032         0.000832     -0.002642      0.004021
      7.00279      4.59313      2.39698        -0.000024     -0.002371      0.001209
      0.81380      4.47836      0.08022        -0.000934      0.000650      0.000880
     -0.58855      8.55141      0.80658        -0.000486      0.002681     -0.000725
      3.88649      1.08566      6.02856        -0.000145      0.002673     -0.001290
      8.52890      3.78550      0.35924         0.000495      0.001418     -0.001134
      5.76741      2.70774      6.72910         0.001261      0.000300     -0.001873
      7.05968      4.54919      8.18162        -0.002548      0.001584      0.000164
      3.30547      4.57416     11.99286        -0.000325     -0.001286      0.000218
      5.59362      8.11951      4.45573        -0.000808      0.000057     -0.000454
 -----------------------------------------------------------------------------------
    total drift:                               -0.007576      0.006392     -0.000138
```

Strain 6 reversed is ε₆ = −1.5%.

```
point 1
DAV:  15    -0.732251456986E+03   -0.21501E-05   -0.19749E-06  3112   0.231E-02
   1 F= -.73225146E+03 E0= -.73225146E+03  d E =-.120356E-15
  in kB      -0.58070    -0.94473    -0.59827     3.96857    -0.06554     0.15559
  largest force 193.3 meV/Å
point 2
DAV:  22    -0.732267248675E+03   -0.17390E-06   -0.11222E-05  4320   0.256E-02
   1 F= -.73226725E+03 E0= -.73226725E+03  d E =-.276762E-15
  in kB      -0.67670    -1.01674    -0.60929     0.68946    -0.18605     0.11825
  largest force 135.1 meV/Å
point 3
DAV:  33    -0.732252907084E+03    0.16597E-05   -0.10954E-06  2552   0.140E-02
   1 F= -.73225291E+03 E0= -.73225291E+03  d E =-.537679E-14
  in kB      -0.53546    -0.31565    -1.15465    -1.11624    -0.03468     0.30012
  largest force 154.6 meV/Å
point 4
DAV:  24    -0.732268104528E+03    0.14263E-05   -0.81426E-06  3704   0.219E-02
   1 F= -.73226810E+03 E0= -.73226810E+03  d E =-.541965E-13
  in kB      -0.72071    -0.93246    -0.83533     0.64817    -0.13079     0.20862
  largest force 34.7 meV/Å
point 5
DAV:  17    -0.732267986950E+03   -0.18618E-05   -0.21318E-05  5392   0.363E-02
   1 F= -.73226799E+03 E0= -.73226799E+03  d E =-.113652E-13
  in kB      -0.55219    -0.46513    -0.86752     0.91053     0.01774     0.19746
  largest force 98.8 meV/Å
point 6
DAV:  39    -0.732269010945E+03   -0.11394E-05   -0.24360E-06  2824   0.182E-02
   1 F= -.73226901E+03 E0= -.73226901E+03  d E =-.162132E-12
  in kB      -0.70329    -0.84657    -0.85602     0.74402    -0.08778     0.11454
  largest force 25.2 meV/Å
point 7
DAV:  14    -0.732269019841E+03    0.55439E-06   -0.15507E-06  3160   0.171E-02
   1 F= -.73226902E+03 E0= -.73226902E+03  d E =-.112396E-34
  in kB      -0.73683    -0.88267    -0.88460     0.73927    -0.09208     0.11877
  largest force 30.2 meV/Å
point 8
DAV:  19    -0.732270256298E+03   -0.98724E-06   -0.39032E-06  3776   0.189E-02
   1 F= -.73227026E+03 E0= -.73227026E+03  d E =-.529836E-40
  in kB      -0.77641    -0.91035    -0.89173     0.94949    -0.08227     0.15089
  largest force 39.1 meV/Å
point 9
DAV:  18    -0.732269812950E+03    0.19661E-05   -0.16500E-05  4832   0.274E-02
   1 F= -.73226981E+03 E0= -.73226981E+03  d E =-.522419E-26
  in kB      -0.82171    -0.91843    -0.96281     0.98721    -0.07047     0.13717
  largest force 95.3 meV/Å
point 10
DAV:  21    -0.732270312311E+03   -0.11773E-06   -0.49531E-06  3544   0.180E-02
   1 F= -.73227031E+03 E0= -.73227031E+03  d E =-.307993E-17
  in kB      -0.74481    -0.86071    -0.86859     0.89492    -0.08336     0.11288
  largest force 41.6 meV/Å
point 11
DAV:  20    -0.732270198369E+03   -0.20882E-05   -0.20669E-05  4864   0.328E-02
   1 F= -.73227020E+03 E0= -.73227020E+03  d E =-.140012E-13
  in kB      -0.74680    -0.84112    -0.89844     0.85611    -0.09059     0.09588
  largest force 52.4 meV/Å
point 12
DAV:  19    -0.732270022073E+03   -0.87617E-07   -0.18035E-06  2784   0.175E-02
   1 F= -.73227002E+03 E0= -.73227002E+03  d E =-.249586E-12
  in kB      -0.73837    -0.84610    -0.88360     0.85046    -0.08499     0.06560
  largest force 18.9 meV/Å
point 13
DAV:  19    -0.732270269259E+03   -0.28842E-07   -0.16013E-06  2608   0.159E-02
   1 F= -.73227027E+03 E0= -.73227027E+03  d E =-.700006E-12
  in kB      -0.73563    -0.82531    -0.89210     0.86514    -0.09424     0.08627
  largest force 13.4 meV/Å
point 14
DAV:  18    -0.732270403206E+03   -0.21527E-05   -0.83949E-06  3576   0.231E-02
   1 F= -.73227040E+03 E0= -.73227040E+03  d E =-.103758E-11
  in kB      -0.71362    -0.81682    -0.84161     0.89272    -0.12367     0.10335
  largest force 22.1 meV/Å
point 15
DAV:  17    -0.732270273250E+03    0.17314E-06   -0.52223E-06  3320   0.218E-02
   1 F= -.73227027E+03 E0= -.73227027E+03  d E =-.106497E-42
  in kB      -0.75595    -0.84797    -0.91185     0.86352    -0.09376     0.08987
  largest force 8.2 meV/Å
point 16
DAV:  18    -0.732270474949E+03    0.92152E-06   -0.18973E-05  5016   0.268E-02
   1 F= -.73227047E+03 E0= -.73227047E+03  d E =-.143141E-25
  in kB      -0.73090    -0.80622    -0.79487     0.89758    -0.12695     0.11400
  largest force 18.4 meV/Å
point 17
DAV:  22    -0.732264871217E+03   -0.19317E-05   -0.13208E-05  4696   0.231E-02
   1 F= -.73226487E+03 E0= -.73226487E+03  d E =-.106577E-16
  in kB      -0.71473    -0.77409    -0.43825     0.88490    -0.22645     0.11602
  largest force 59.0 meV/Å
point 18
DAV:  19    -0.732270384221E+03   -0.11320E-05   -0.17030E-05  5480   0.350E-02
   1 F= -.73227038E+03 E0= -.73227038E+03  d E =-.889414E-14
  in kB      -0.75582    -0.80268    -0.74859     0.85994    -0.13568     0.08810
  largest force 51.5 meV/Å
point 19
DAV:  15    -0.732270579890E+03   -0.88407E-06   -0.11055E-05  4528   0.266E-02
   1 F= -.73227058E+03 E0= -.73227058E+03  d E =-.131640E-12
  in kB      -0.69719    -0.78674    -0.75235     0.85497    -0.12720     0.08422
  largest force 60.7 meV/Å
point 20
DAV:  19    -0.732270516005E+03   -0.33600E-06   -0.81450E-06  3864   0.251E-02
   1 F= -.73227052E+03 E0= -.73227052E+03  d E =-.118915E-11
  in kB      -0.65581    -0.69692    -0.71051     0.80944    -0.14067     0.06807
  largest force 240.8 meV/Å
point 21
DAV:  18    -0.732270484933E+03    0.22266E-05   -0.90891E-06  3872   0.256E-02
   1 F= -.73227048E+03 E0= -.73227048E+03  d E =-.721191E-11
  in kB      -0.79455    -0.86386    -0.84800     0.88885    -0.12862     0.11111
  largest force 48.8 meV/Å
point 22
DAV:  14    -0.732270474196E+03   -0.34779E-07   -0.37542E-07  2368   0.813E-03
   1 F= -.73227047E+03 E0= -.73227047E+03  d E =-.793210E-11
  in kB      -0.73216    -0.80771    -0.79263     0.89476    -0.12445     0.11058
  largest force 10.6 meV/Å
```

The last point's cell, positions and forces are:

```
  volume of cell :     1305.86
      direct lattice vectors                 reciprocal lattice vectors
    10.219028600 -0.090366800 -0.013369100     0.098031194  0.018473830  0.008538889
    -1.971123600 10.450810900  0.019334400     0.000884858  0.095799935  0.028817138
    -0.373033600 -3.679149300 12.242449100     0.000105655 -0.000131122  0.081646817

 POSITION                                       TOTAL-FORCE (eV/Angst)
 -----------------------------------------------------------------------------------
      5.21034     -2.67131     11.51013        -0.002066      0.000340     -0.002326
      6.12533      5.76224     11.28076         0.001205     -0.001304     -0.000842
      7.06873     -0.30393      2.19513        -0.000715     -0.001305      0.002213
      5.25749      2.83183      2.98922        -0.001259     -0.000913     -0.000705
      9.06321      2.40568      3.80377         0.000517     -0.000429     -0.001971
      9.14695     -0.20079      6.19266         0.000653     -0.002574     -0.000583
     -0.07685      3.36570      7.02456        -0.000015      0.001519      0.001057
     -0.57529      7.50213      7.00144         0.001352      0.000219     -0.001407
     -0.06790      6.40812     10.43340         0.000844     -0.000268     -0.000209
      3.42500      5.31224      5.14857        -0.002112     -0.000851     -0.001068
      4.93708      7.33620      7.54148        -0.001476      0.002712      0.000551
      2.64073      4.95652      8.69567        -0.002280      0.000137      0.000774
      2.30356      0.43414      7.71601        -0.001343      0.000184      0.001332
      6.30277     -0.10092      8.47901         0.000319     -0.002225     -0.000109
      4.54790      2.25821     10.25568        -0.001228      0.000867     -0.000339
      5.41605      6.27728      1.76827         0.000035     -0.001507     -0.000763
      8.07295      2.73034      9.83739         0.000709     -0.001324      0.001365
      7.19099      5.21984      4.77563        -0.000121     -0.000984     -0.000909
      9.59907     -1.70997      9.64350         0.000106      0.000911      0.000510
      2.36869     -0.57001     11.93662         0.000376     -0.002269      0.000044
      1.63815      5.66752      2.00143        -0.000717      0.001026      0.001753
      1.04362      2.48823     10.76851        -0.001280      0.000296     -0.001122
      1.45218      9.34596      1.78078         0.000315      0.000764      0.000052
     -1.50679      7.92119      3.20164         0.000110      0.001232      0.002125
      0.44058      0.50649      1.32367        -0.000470      0.002316      0.001054
      4.38328     -1.27672      5.36091        -0.000114      0.000612      0.000102
      2.32951      1.57442      4.22517        -0.002697      0.001760     -0.000062
      0.23862      5.52398      4.74540         0.001098      0.000678     -0.000067
      3.94974     -2.21392      8.66460         0.001006     -0.000337      0.001762
      0.38036     -0.10753      4.05849         0.002530      0.001280      0.001154
      3.74186      1.39012      1.36315         0.001952     -0.001192     -0.001148
      7.93033      1.01471      0.31746         0.001113      0.001518     -0.000506
      8.26000      2.09007      6.10044        -0.003269      0.002775      0.000376
     -1.93000      6.69219      8.86351         0.000429     -0.001383     -0.003804
      4.54336      4.96887      7.26036         0.001524     -0.000585      0.003776
      6.53981      0.97416     10.64392         0.000214     -0.003535      0.002203
      6.96591      4.48259      2.41194         0.006713     -0.001113     -0.000992
      0.76487      4.47008      0.07668        -0.003071      0.001935      0.000445
     -0.75990      8.58752      0.77975        -0.000191      0.000233      0.000194
      3.86116      0.98740      6.02121         0.006829      0.000017      0.001764
      8.47090      3.66186      0.35994        -0.003153      0.004052     -0.001694
      5.72646      2.61530      6.73802         0.004148      0.003087     -0.009254
      6.98653      4.45571      8.21042        -0.001869     -0.003883      0.005151
      3.22864      4.45394     12.04741        -0.002940     -0.001780      0.001102
      5.46350      7.98847      4.43404        -0.001710     -0.000711     -0.000976
 -----------------------------------------------------------------------------------
    total drift:                                0.008900      0.002937     -0.002004
```

### From the stresses to their changes

With a finite basis, VASP's normal stresses carry an offset, which its energies don't, and which falls as one over the volume. It can be read from any strain that changes the volume, provided that both its cells settled and stayed in the same state. Between the two signs, Simpson's rule gives the work per volume as (σ₊ + 4σ₀ + σ₋)·ε/3, and the excess of that over the rise in energy per volume, divided by the change in relative volume, is the offset.

| strain | work (MPa) | rise in energy (MPa) | change in relative volume | offset (GPa) |
| --- | --- | --- | --- | --- |
| 1 | 1.75 | 0.18 | 0.020 | 0.078 |
| 2 | 1.63 | 0.12 | 0.020 | 0.076 |
| 3 | 1.63 | 0.02 | 0.020 | 0.081 |

Their median, 0.078 GPa, times the unstrained volume over the cell's own, is taken off every normal stress from here on. The values span 0.005 GPa. That leaves the unstrained cell with a stress of 0.013 0.005 0.006 0.002 0.001 -0.002 GPa.

Strain 1. Less the offset, the relaxed stress is 0.258 0.137 0.115 0.011 0.001 0.011 GPa, and the opposite strain's -0.255 -0.130 -0.113 -0.007 -0.003 -0.011. Half their difference is 0.256 0.134 0.114 0.009 0.002 0.011 GPa. From the first points, with the atoms clamped, it is 0.673 0.284 0.276 0.000 0.018 0.015 GPa. The atoms relaxed away from where the strain put them. Taking half the difference between the two signs, the root mean square and the largest shift of each element are, in mÅ: Cl 28.2 and 49.7; K 11.1 and 15.4; Ag 30.3 and 37.2; Sn 20.1 and 37.8; Au 11.5 and 13.6; Tl 26.9 and 29.9.

Strain 2. Less the offset, the relaxed stress is 0.135 0.217 0.109 -0.005 0.004 0.000 GPa, and the opposite strain's -0.127 -0.217 -0.106 0.011 -0.002 -0.001. Half their difference is 0.131 0.217 0.107 -0.008 0.003 0.000 GPa. From the first points, with the atoms clamped, it is 0.283 0.722 0.272 0.039 -0.006 -0.015 GPa. The atoms relaxed away from where the strain put them. Taking half the difference between the two signs, the root mean square and the largest shift of each element are, in mÅ: Cl 25.1 and 65.4; K 17.5 and 18.9; Ag 23.6 and 27.6; Sn 17.9 and 25.0; Au 24.3 and 32.7; Tl 28.4 and 38.2.

Strain 3. Less the offset, the relaxed stress is 0.127 0.114 0.184 0.000 -0.002 0.003 GPa, and the opposite strain's -0.105 -0.104 -0.189 0.004 -0.002 0.001. Half their difference is 0.116 0.109 0.186 -0.002 0.000 0.001 GPa. From the first points, with the atoms clamped, it is 0.275 0.272 0.667 -0.022 -0.011 0.013 GPa. The atoms relaxed away from where the strain put them. Taking half the difference between the two signs, the root mean square and the largest shift of each element are, in mÅ: Cl 28.6 and 59.3; K 29.1 and 38.8; Ag 40.6 and 42.9; Sn 24.5 and 47.0; Au 17.2 and 23.3; Tl 19.4 and 21.9.

Strain 4. Less the offset, the relaxed stress is 0.026 -0.003 -0.005 0.091 -0.009 -0.008 GPa, and the opposite strain's -0.004 0.020 0.009 -0.083 0.008 0.011. Half their difference is 0.015 -0.011 -0.007 0.087 -0.008 -0.010 GPa. From the first points, with the atoms clamped, it is -0.001 0.058 -0.033 0.310 0.026 -0.006 GPa. The atoms relaxed away from where the strain put them. Taking half the difference between the two signs, the root mean square and the largest shift of each element are, in mÅ: Cl 26.3 and 56.1; K 24.4 and 28.8; Ag 35.9 and 41.5; Sn 20.3 and 35.2; Au 14.9 and 18.1; Tl 29.0 and 36.2.

Strain 5. Less the offset, the relaxed stress is 0.014 0.018 0.004 -0.010 0.076 0.010 GPa, and the opposite strain's 0.005 0.001 0.007 0.009 -0.080 -0.014. Half their difference is 0.004 0.008 -0.002 -0.010 0.078 0.012 GPa. From the first points, with the atoms clamped, it is 0.026 -0.010 -0.017 0.026 0.346 0.015 GPa. The atoms relaxed away from where the strain put them. Taking half the difference between the two signs, the root mean square and the largest shift of each element are, in mÅ: Cl 29.9 and 54.4; K 21.6 and 21.8; Ag 26.8 and 32.8; Sn 16.3 and 23.8; Au 11.6 and 16.6; Tl 30.1 and 35.0.

Strain 6. Less the offset, the relaxed stress is 0.029 0.008 0.005 -0.005 0.012 0.090 GPa, and the opposite strain's -0.005 0.003 0.001 0.012 -0.011 -0.089. Half their difference is 0.017 0.003 0.002 -0.009 0.011 0.090 GPa. From the first points, with the atoms clamped, it is 0.022 -0.024 0.018 -0.006 0.015 0.394 GPa. The atoms relaxed away from where the strain put them. Taking half the difference between the two signs, the root mean square and the largest shift of each element are, in mÅ: Cl 27.1 and 44.1; K 34.2 and 37.9; Ag 54.8 and 66.5; Sn 19.2 and 28.4; Au 9.8 and 15.8; Tl 37.1 and 45.1.

### Checks

The energies give a second estimate of each strain's stiffness, ε·Cε/|ε|², which owes nothing to the stresses. It can be much noisier, since the number of plane waves changes in steps with the cell, and so is only a check against gross errors. The sag is the work done on a cell, by the trapezoid rule, less its rise in energy, as a mean over the two signs. It is near zero if the response is linear, and large if the atoms or electrons fell into another state.

| strain | stiffness from the stresses (GPa) | from the energies (GPa) | mean sag (meV/atom) | largest shift of an atom (mÅ) | largest stress that the fit misses (GPa) |
| --- | --- | --- | --- | --- | --- |
| 1 | 25.6 | 25.4 | 0.002 | 55.4 | 0.001 |
| 2 | 21.7 | 21.9 | -0.001 | 67.1 | 0.002 |
| 3 | 18.6 | 18.9 | -0.003 | 59.9 | 0.002 |
| 4 | 5.8 | 5.7 | 0.001 | 62.7 | 0.001 |
| 5 | 5.2 | 5.2 | 0.001 | 62.1 | 0.001 |
| 6 | 6.0 | 5.8 | 0.004 | 70.9 | 0.001 |

To test the k-mesh, strain 1's relaxed cells were calculated again on a 3×3×2 mesh, without relaxing further. Less the offset, the stress came out, in GPa, as:

```
strain 1          0.2613 0.1386 0.1182 0.0112 0.0007 0.0108
strain 1 reversed -0.2555 -0.1326 -0.1139 -0.0074 -0.0033 -0.0112
```

Divided by the strain's smallest component, 1%, the change in half their difference moves a constant by at most 0.21 GPa.

To test the strain's size, strain 6 was repeated at half of it.

For ε₆ = 0.75%, the points were:

```
point 1
DAV:  16    -0.732269924843E+03    0.69669E-06   -0.16344E-06  3112   0.178E-02
   1 F= -.73226992E+03 E0= -.73226992E+03  d E =-.156966E-17
  in kB      -0.99291    -0.68636    -0.92632    -1.94675     0.01442    -0.07686
  largest force 96.4 meV/Å
point 2
DAV:  17    -0.732274217772E+03    0.70562E-06   -0.52626E-06  3248   0.208E-02
   1 F= -.73227422E+03 E0= -.73227422E+03  d E =-.419882E-25
  in kB      -0.88802    -0.78017    -0.75358    -0.39357     0.04578    -0.07883
  largest force 56.2 meV/Å
point 3
DAV:  22    -0.732266754208E+03   -0.13360E-05   -0.61652E-06  3880   0.247E-02
   1 F= -.73226675E+03 E0= -.73226675E+03  d E =-.515155E-13
  in kB      -0.84812    -0.91239    -0.77167     0.83407    -0.13946     0.09398
  largest force 116.9 meV/Å
point 4
DAV:  29    -0.732274226803E+03   -0.34868E-06   -0.78382E-06  3648   0.227E-02
   1 F= -.73227423E+03 E0= -.73227423E+03  d E =-.449242E-11
  in kB      -0.97490    -0.84181    -0.90396    -0.50527     0.01649    -0.02753
  largest force 131.7 meV/Å
point 5
DAV:  21    -0.732271947986E+03    0.59765E-07   -0.34180E-06  3272   0.184E-02
   1 F= -.73227195E+03 E0= -.73227195E+03  d E =-.936559-124
  in kB      -1.01374    -0.83382    -0.96855    -0.56596    -0.04853     0.04089
  largest force 77.0 meV/Å
point 6
DAV:  19    -0.732273928364E+03   -0.79370E-06   -0.26906E-06  3200   0.165E-02
   1 F= -.73227393E+03 E0= -.73227393E+03  d E =-.213159-124
  in kB      -0.98347    -0.83471    -0.91897    -0.48766     0.00309     0.00025
  largest force 40.9 meV/Å
point 7
DAV:  21    -0.732274150053E+03    0.64378E-06   -0.22113E-05  5088   0.319E-02
   1 F= -.73227415E+03 E0= -.73227415E+03  d E =-.250451-124
  in kB      -0.96203    -0.80776    -0.86713    -0.48755     0.00406    -0.02993
  largest force 21.9 meV/Å
point 8
DAV:  16    -0.732274151898E+03   -0.44580E-06   -0.14440E-06  3136   0.153E-02
   1 F= -.73227415E+03 E0= -.73227415E+03  d E =-.730199E-18
  in kB      -1.06539    -0.91443    -0.96976    -0.48993     0.00534    -0.03217
  largest force 25.7 meV/Å
point 9
DAV:  18    -0.732274454702E+03   -0.56378E-06   -0.25404E-06  2992   0.159E-02
   1 F= -.73227445E+03 E0= -.73227445E+03  d E =-.134754E-32
  in kB      -1.01276    -0.84183    -0.86716    -0.42675     0.04854    -0.05345
  largest force 10.1 meV/Å
point 10
DAV:  15    -0.732274428894E+03   -0.18771E-06   -0.43466E-06  3328   0.220E-02
   1 F= -.73227443E+03 E0= -.73227443E+03  d E =-.239729E-27
  in kB      -1.06703    -0.94262    -0.89271    -0.46671     0.03667    -0.06391
  largest force 13.0 meV/Å
point 11
DAV:  15    -0.732274542762E+03    0.12167E-05   -0.14879E-06  2488   0.167E-02
   1 F= -.73227454E+03 E0= -.73227454E+03  d E =-.114272E-23
  in kB      -1.02839    -0.87282    -0.87224    -0.44687     0.03881    -0.05416
  largest force 28.8 meV/Å
point 12
DAV:  20    -0.732269900100E+03   -0.20609E-06   -0.82383E-06  4200   0.251E-02
   1 F= -.73226990E+03 E0= -.73226990E+03  d E =-.717923E-19
  in kB      -0.63682    -0.57978    -0.67086    -0.29683     0.05013    -0.03779
  largest force 110.6 meV/Å
point 13
DAV:  20    -0.732274482725E+03   -0.23673E-06   -0.16959E-05  4848   0.263E-02
   1 F= -.73227448E+03 E0= -.73227448E+03  d E =-.228442E-13
  in kB      -0.99356    -0.86554    -0.85748    -0.42544     0.04900    -0.04659
  largest force 22.8 meV/Å
point 14
DAV:  24    -0.732274405665E+03    0.64328E-06   -0.10589E-05  3616   0.196E-02
   1 F= -.73227441E+03 E0= -.73227441E+03  d E =-.155568E-12
  in kB      -0.96857    -0.84970    -0.80577    -0.45183     0.05038    -0.05207
  largest force 27.0 meV/Å
point 15
DAV:  14    -0.732274461668E+03   -0.20150E-05   -0.19204E-05  4504   0.394E-02
   1 F= -.73227446E+03 E0= -.73227446E+03  d E =-.501186E-38
  in kB      -0.99364    -0.82186    -0.85318    -0.42509     0.05225    -0.05457
  largest force 10.0 meV/Å
point 16
DAV:  14    -0.732274493657E+03   -0.12505E-06   -0.19009E-06  2752   0.189E-02
   1 F= -.73227449E+03 E0= -.73227449E+03  d E =-.359199E-38
  in kB      -1.03463    -0.89604    -0.87523    -0.46350     0.02729    -0.07688
  largest force 6.5 meV/Å
point 17
DAV:  39    -0.732231321101E+03   -0.19775E-06   -0.16226E-06  2440   0.170E-02
   1 F= -.73223132E+03 E0= -.73223132E+03  d E =-.550123E-13
  in kB      -1.05800    -1.51844    -0.65193    -0.95096    -0.24413    -0.42215
  largest force 215.2 meV/Å
point 18
DAV:  28    -0.732274151197E+03   -0.89364E-06   -0.36224E-06  2960   0.240E-02
   1 F= -.73227415E+03 E0= -.73227415E+03  d E =-.520240E-14
  in kB      -1.01620    -0.93198    -0.84992    -0.50274     0.00436    -0.08029
  largest force 18.4 meV/Å
point 19
DAV:  14    -0.732274459015E+03   -0.10192E-06   -0.89289E-07  2608   0.118E-02
   1 F= -.73227446E+03 E0= -.73227446E+03  d E =-.123977E-13
  in kB      -1.03364    -0.91768    -0.87794    -0.46594     0.02960    -0.07452
  largest force 8.4 meV/Å
point 20
DAV:  14    -0.732274462145E+03   -0.18662E-05   -0.29817E-06  2728   0.198E-02
   1 F= -.73227446E+03 E0= -.73227446E+03  d E =-.192228E-13
  in kB      -0.95820    -0.87256    -0.83102    -0.45919     0.02475    -0.06493
  largest force 12.7 meV/Å
point 21
DAV:  19    -0.732274493531E+03    0.15600E-07   -0.10045E-05  3976   0.292E-02
   1 F= -.73227449E+03 E0= -.73227449E+03  d E =-.354940E-13
  in kB      -1.02701    -0.88704    -0.86068    -0.46249     0.02927    -0.07296
  largest force 23.0 meV/Å
point 22
DAV:  14    -0.732274494421E+03   -0.27721E-07   -0.32681E-07  2368   0.738E-03
   1 F= -.73227449E+03 E0= -.73227449E+03  d E =-.528884E-13
  in kB      -1.04058    -0.90126    -0.87610    -0.46410     0.02681    -0.07449
  largest force 6.4 meV/Å
```

For ε₆ = −0.75%, the points were:

```
point 1
DAV:  14    -0.732269662004E+03   -0.17837E-05   -0.25552E-06  3312   0.225E-02
   1 F= -.73226966E+03 E0= -.73226966E+03  d E =-.297117E-42
  in kB      -0.80541    -0.95220    -0.76749     1.99449    -0.03851     0.06857
  largest force 96.8 meV/Å
point 2
DAV:  25    -0.732274274956E+03   -0.20605E-05   -0.42580E-06  2808   0.201E-02
   1 F= -.73227427E+03 E0= -.73227427E+03  d E =-.524273E-22
  in kB      -0.84854    -0.87521    -0.82520     0.40592    -0.04339     0.06908
  largest force 33.6 meV/Å
point 3
DAV:  21    -0.732273365760E+03   -0.43838E-06   -0.13544E-05  4664   0.241E-02
   1 F= -.73227337E+03 E0= -.73227337E+03  d E =-.484920E-19
  in kB      -0.88554    -0.88124    -1.01368     0.21213    -0.04394     0.11147
  largest force 66.4 meV/Å
point 4
DAV:  27    -0.732274228524E+03   -0.86209E-06   -0.13375E-05  4288   0.254E-02
   1 F= -.73227423E+03 E0= -.73227423E+03  d E =-.214339E-15
  in kB      -0.79204    -0.83513    -0.84780     0.44432    -0.05269     0.08800
  largest force 44.7 meV/Å
point 5
DAV:  18    -0.732273966173E+03   -0.48465E-07   -0.22735E-06  2872   0.151E-02
   1 F= -.73227397E+03 E0= -.73227397E+03  d E =-.929636E-15
  in kB      -0.79100    -0.81882    -0.84841     0.49016    -0.04765     0.07227
  largest force 20.3 meV/Å
point 6
DAV:  15    -0.732274322329E+03    0.15317E-06   -0.48544E-06  3728   0.214E-02
   1 F= -.73227432E+03 E0= -.73227432E+03  d E =-.253350E-14
  in kB      -0.76145    -0.81966    -0.79851     0.47221    -0.05209     0.06265
  largest force 50.4 meV/Å
point 7
DAV:  14    -0.732274287255E+03    0.34353E-06   -0.17408E-06  2496   0.175E-02
   1 F= -.73227429E+03 E0= -.73227429E+03  d E =-.553974E-14
  in kB      -0.80634    -0.85983    -0.81864     0.51122    -0.06016     0.06811
  largest force 37.7 meV/Å
point 8
DAV:  14    -0.732274258622E+03   -0.12466E-05   -0.81538E-06  3944   0.287E-02
   1 F= -.73227426E+03 E0= -.73227426E+03  d E =-.946037E-32
  in kB      -0.79534    -0.81874    -0.78382     0.39574    -0.04943     0.07972
  largest force 8.2 meV/Å
point 9
DAV:  15    -0.732274357310E+03    0.78475E-06   -0.52362E-06  3488   0.245E-02
   1 F= -.73227436E+03 E0= -.73227436E+03  d E =-.166209E-30
  in kB      -0.81649    -0.86814    -0.82643     0.47372    -0.03422     0.06485
  largest force 38.7 meV/Å
point 10
DAV:  19    -0.732272384890E+03   -0.74164E-06   -0.14222E-06  3008   0.161E-02
   1 F= -.73227238E+03 E0= -.73227238E+03  d E =-.758914E-14
  in kB      -0.79328    -0.91289    -0.81079     0.57286    -0.00704     0.04534
  largest force 67.9 meV/Å
point 11
DAV:  49    -0.732274338630E+03    0.83810E-06   -0.16404E-06  2416   0.169E-02
   1 F= -.73227434E+03 E0= -.73227434E+03  d E =-.248980E-11
  in kB      -0.87086    -0.87721    -0.83921     0.40241    -0.03812     0.06920
  largest force 82.4 meV/Å
point 12
DAV:  14    -0.732274253785E+03    0.19688E-05   -0.68646E-06  3616   0.247E-02
   1 F= -.73227425E+03 E0= -.73227425E+03  d E =-.227493E-18
  in kB      -0.85912    -0.87961    -0.84804     0.39950    -0.04780     0.07557
  largest force 9.4 meV/Å
point 13
DAV:  17    -0.732274346684E+03    0.52917E-06   -0.70011E-06  3344   0.230E-02
   1 F= -.73227435E+03 E0= -.73227435E+03  d E =-.200946E-21
  in kB      -0.75897    -0.79375    -0.78033     0.48630    -0.04315     0.06271
  largest force 23.6 meV/Å
point 14
DAV:  21    -0.732270765841E+03   -0.82749E-07   -0.38846E-06  3248   0.229E-02
   1 F= -.73227077E+03 E0= -.73227077E+03  d E =-.430916E-16
  in kB      -0.60432    -0.76550    -0.69621     0.76598    -0.00641    -0.01085
  largest force 43.2 meV/Å
point 15
DAV:  20    -0.732274315729E+03   -0.54870E-06   -0.32166E-06  2800   0.222E-02
   1 F= -.73227432E+03 E0= -.73227432E+03  d E =-.278124E-14
  in kB      -0.79254    -0.85598    -0.80869     0.49943    -0.03993     0.04305
  largest force 15.9 meV/Å
point 16
DAV:  18    -0.732274268896E+03    0.54105E-06   -0.16307E-06  2584   0.174E-02
   1 F= -.73227427E+03 E0= -.73227427E+03  d E =-.480248E-13
  in kB      -0.69830    -0.80368    -0.73241     0.47530    -0.03995     0.03884
  largest force 13.9 meV/Å
point 17
DAV:  19    -0.732274286328E+03   -0.49412E-06   -0.16274E-06  2392   0.174E-02
   1 F= -.73227429E+03 E0= -.73227429E+03  d E =-.831258E-12
  in kB      -0.88549    -0.89535    -0.86458     0.44523    -0.03476     0.04882
  largest force 10.0 meV/Å
point 18
DAV:  18    -0.732274327467E+03   -0.62590E-06   -0.21900E-06  2592   0.189E-02
   1 F= -.73227433E+03 E0= -.73227433E+03  d E =-.182843E-11
  in kB      -0.79626    -0.83224    -0.78992     0.43446    -0.05042     0.05860
  largest force 30.3 meV/Å
point 19
DAV:  18    -0.732274274990E+03   -0.23450E-06   -0.34551E-06  2896   0.166E-02
   1 F= -.73227427E+03 E0= -.73227427E+03  d E =-.233855E-11
  in kB      -0.76574    -0.80634    -0.77049     0.43473    -0.05872     0.04154
  largest force 48.5 meV/Å
point 20
DAV:  28    -0.732270760813E+03   -0.44270E-06   -0.19000E-06  2960   0.157E-02
   1 F= -.73227076E+03 E0= -.73227076E+03  d E =-.384662E-11
  in kB      -0.66035    -0.67787    -0.72965     0.42276    -0.06234    -0.05529
  largest force 31.9 meV/Å
point 21
DAV:  20    -0.732274295488E+03    0.42754E-07   -0.55762E-06  3688   0.230E-02
   1 F= -.73227430E+03 E0= -.73227430E+03  d E =-.286032E-11
  in kB      -0.90556    -0.93396    -0.90431     0.40076    -0.05492     0.06319
  largest force 97.2 meV/Å
point 22
DAV:  14    -0.732274255593E+03   -0.37122E-07   -0.25611E-07  2392   0.636E-03
   1 F= -.73227426E+03 E0= -.73227426E+03  d E =-.290249E-11
  in kB      -0.85077    -0.86927    -0.83546     0.40140    -0.04848     0.07488
  largest force 7.7 meV/Å
```

Less the offset, the relaxed stress is 0.026 0.012 0.009 -0.003 0.007 0.046 GPa, and the opposite strain's 0.007 0.009 0.005 0.005 -0.007 -0.040. Half their difference is 0.009 0.002 0.002 -0.004 0.007 0.043 GPa. Doubled, that is 0.019 0.003 0.004 -0.008 0.015 0.087 GPa, against the whole strain's 0.017 0.003 0.002 -0.009 0.011 0.090. The difference has a part of 0.0016 GPa that is common to the three normal stresses, and at most 0.0035 GPa besides. The first is read as noise in the pressure, which any strain would have, and over a normal strain of 1% it is 0.16 GPa in a constant. The second holds noise as well as any curvature, and over the whole strain's smallest component, 1.5%, it is 0.24 GPa.

### The tensor

A least-squares fit of a tensor with the crystal's symmetry to all these stresses has 15 to spare. It leaves at most 0.18 GPa unexplained in a constant, and a standard deviation of 0.11 GPa. With the atoms relaxed it is, in GPa:

```
    25.6     13.2     11.5      1.0      0.3      1.1
    13.2     21.7     10.8     -0.8      0.5      0.1
    11.5     10.8     18.6     -0.4     -0.1      0.1
     1.0     -0.8     -0.4      5.8     -0.6     -0.6
     0.3      0.5     -0.1     -0.6      5.2      0.8
     1.1      0.1      0.1     -0.6      0.8      6.0
```

With the atoms clamped it is:

```
    67.3     28.4     27.6     -0.1      1.7      1.5
    28.4     72.2     27.2      3.9     -0.7     -1.6
    27.6     27.2     66.7     -2.2     -1.1      1.3
    -0.1      3.9     -2.2     20.7      1.7     -0.4
     1.7     -0.7     -1.1      1.7     23.0      1.0
     1.5     -1.6      1.3     -0.4      1.0     26.2
```

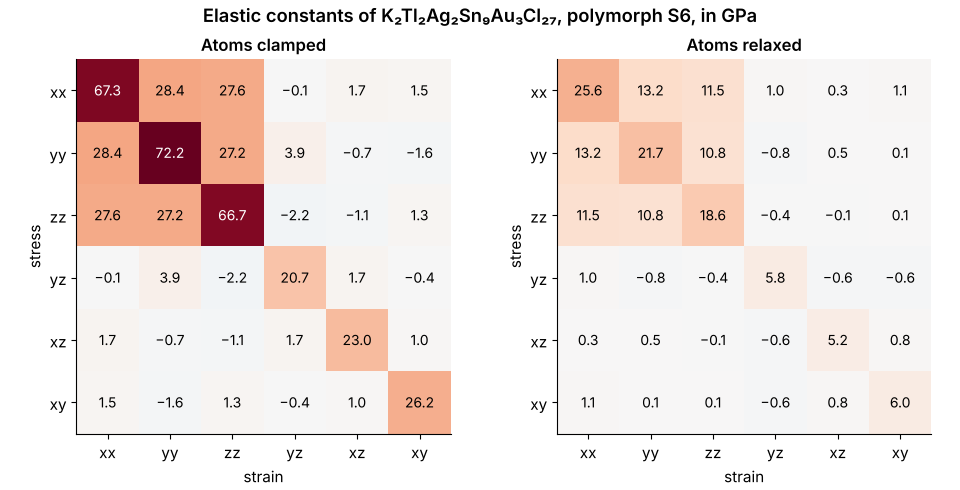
The elastic constants of polymorph S6 in GPa, with the atoms carried along by the strain (left) and after they relax (right). The atoms' own relaxation lowers the six diagonal constants by 62 to 77%.

The error bar of a constant is taken as the root of the summed squares of the fit's scatter, the change with the mesh and the change with the size of the strain, which is √(0.11² + 0.21² + 0.24²) = 0.33 GPa. A constant with an index of 1, 2 or 3 also has the noise in the pressure, which makes √(0.33² + 0.16²) = 0.37 GPa. It covers those alone, as far as the runs here test them. It leaves out the cutoff, the Fourier grids, the limit on forces, the stress left in the unstrained cell, the functional's error and the effect of temperature.

A crystal is mechanically stable if every strain costs energy, which needs all six eigenvalues to be positive in Kelvin's form, where each shear's row and column is multiplied by √2. They are 8.4, 8.9, 9.7, 12.6, 14.1 and 46.2 GPa. It is mechanically stable, since the tensor's least eigenvalue is 8.4 GPa, for a strain in the proportions ε₁ = −0.65, ε₂ = 0.61, ε₃ = 0.12, ε₄ = 1, ε₅ = −0.07, ε₆ = 0.73. This tests uniform strains only. The atoms relax within each strained cell's own size and symmetry, so an unstable vibration need not show.

In 8 of the 15 cells the relaxation stopped above the limit on forces, at up to 14 meV/Å.

### A polycrystal's moduli

The compliance is the tensor's inverse. In 1/TPa it is:

```
   66.07   -28.73   -24.36   -18.21    -1.28   -12.93
  -28.73    77.78   -27.24    13.51    -5.39     6.30
  -24.36   -27.24    84.64     7.12     5.33     3.49
  -18.21    13.51     7.12   182.21    18.19    19.36
   -1.28    -5.39     5.33    18.19   197.72   -23.33
  -12.93     6.30     3.49    19.36   -23.33   174.03
```

Voigt's bound gives every grain the same strain. With A = C₁₁ + C₂₂ + C₃₃ = 66.0, B = C₁₂ + C₁₃ + C₂₃ = 35.6 and D = C₄₄ + C₅₅ + C₆₆ = 17.0 GPa, the bulk modulus is (A + 2B)/9 = 15.2 GPa and the shear modulus (A − B + 3D)/15 = 5.4 GPa. Reuss's bound gives every grain the same stress. The same sums of the compliance are A′ = 228.48, B′ = -80.32 and D′ = 553.96 per TPa, so the bulk modulus is 1/(A′ + 2B′) = 14.7 GPa and the shear modulus 15/(4A′ − 4B′ + 3D′) = 5.2 GPa.

Hill's means of the two bounds are K = 15.0 GPa and G = 5.3 GPa. Young's modulus is then 9KG/(3K + G) = 14.2 GPa, and Poisson's ratio (3K − 2G)/(6K + 2G) = 0.342. The universal index of anisotropy comes from the ratios of the bounds, as 5 × 5.427/5.178 + 15.234/14.742 − 6 = 0.27, where an isotropic solid has 0.

Pugh's ratio K/G is 2.83. The larger it is, the more easily the crystal shears for its resistance to compression.

### How it depends on direction

Written with four indices, C_ijkl is the entry of Voigt's matrix, and S_ijkl is that of the compliance above, halved for each of its two pairs of indices that is a shear. Along a unit vector n, Young's modulus is 1/(S_ijkl n_i n_j n_k n_l), and the linear compressibility, by which a pressure shortens that direction, is S_ijkk n_i n_j. The shear modulus and Poisson's ratio also depend on a second direction at right angles, so the table has their ranges. The squares of the three sound speeds are the eigenvalues of C_ijkl n_j n_l over the density. The directions are those of the conventional cell.

| direction | Young's modulus (GPa) | linear compressibility (1/TPa) | shear modulus (GPa) | Poisson's ratio | sound speeds (km/s) |
| --- | --- | --- | --- | --- | --- |
| [1 0 0] | 15.1 | 12.99 | 4.7 to 6.3 | 0.26 to 0.54 | 1.06, 1.23, 2.47 |
| [0 1 0] | 13.4 | 22.09 | 4.6 to 6.7 | 0.33 to 0.37 | 1.06, 1.27, 2.27 |
| [0 0 1] | 12.9 | 31.44 | 4.6 to 5.7 | 0.26 to 0.34 | 1.04, 1.18, 2.17 |
| [1 1 0] | 15.3 | 16.84 | 4.5 to 5.7 | 0.23 to 0.51 | 1.04, 1.17, 2.44 |
| [1 −1 0] | 14.5 | 18.31 | 4.8 to 6.2 | 0.32 to 0.41 | 1.10, 1.22, 2.35 |
| [1 0 1] | 12.5 | 24.40 | 4.5 to 6.1 | 0.23 to 0.46 | 1.04, 1.22, 2.24 |
| [1 0 −1] | 12.8 | 24.11 | 5.2 to 6.8 | 0.33 to 0.36 | 1.13, 1.28, 2.24 |
| [0 1 1] | 12.8 | 31.40 | 4.7 to 5.4 | 0.21 to 0.38 | 1.06, 1.15, 2.19 |
| [0 1 −1] | 16.3 | 25.47 | 4.4 to 4.9 | 0.22 to 0.37 | 1.03, 1.09, 2.32 |
| [1 1 1] | 12.5 | 25.80 | 4.4 to 5.6 | 0.29 to 0.39 | 1.03, 1.15, 2.27 |
| [1 1 −1] | 14.4 | 22.63 | 4.8 to 5.9 | 0.22 to 0.46 | 1.08, 1.20, 2.32 |
| [1 −1 1] | 13.9 | 22.58 | 4.8 to 5.7 | 0.29 to 0.39 | 1.08, 1.18, 2.28 |
| [1 −1 −1] | 16.6 | 24.60 | 4.5 to 5.1 | 0.24 to 0.35 | 1.05, 1.11, 2.36 |

Over all directions, given as Cartesian unit vectors, Young's modulus runs from 11.4 GPa along (0.20, 0.27, 0.94) to 18.4 GPa along (0.87, 0.44, 0.19), and the linear compressibility runs from 12.70 per TPa along (0.99, 0.17, 0.02) to 33.21 per TPa along (-0.04, 0.11, 0.99). The shear modulus runs from 4.2 to 6.9 GPa, and Poisson's ratio from 0.18 to 0.57.

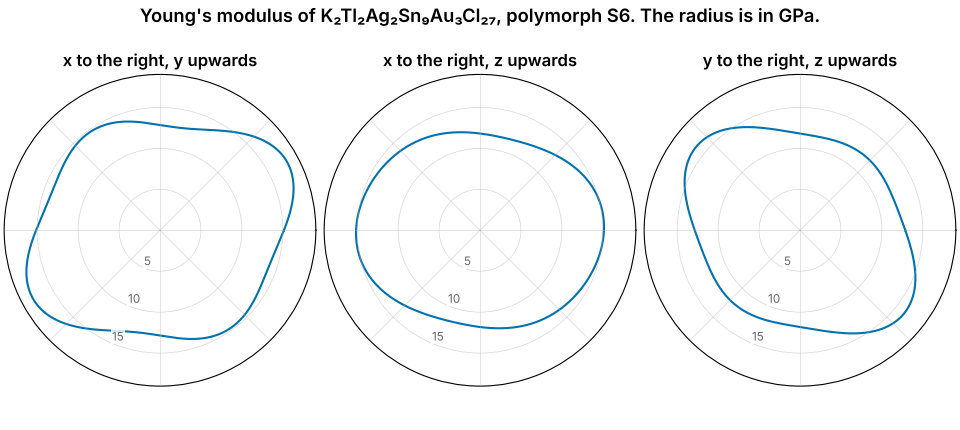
Young's modulus of polymorph S6 along each direction in the three Cartesian planes. An isotropic solid would give three equal circles. Over all directions, in these planes or not, it runs from 11.4 to 18.4 GPa.

### Sound and the Debye temperature

With the standard atomic masses, the cell's 3319.13 u in 1305.93 Å³ make a density ρ of 4.220 g/cm³. In a polycrystal the longitudinal speed is √((K + 4G/3)/ρ) = 2.286 km/s and the transverse √(G/ρ) = 1.121 km/s. With these as v_l and v_t, Debye's mean speed is v = [(2/v_t³ + 1/v_l³)/3]^(−1/3) = 1.259 km/s. Averaging the single crystal's own 1/v³ over directions gives 1.253 km/s instead. With 45 atoms in the cell, Debye's wave number is k_D = (6π² N/V)^(1/3) = 1.2684 per Å, and the Debye temperature is ħ k_D v/k_B = 122 K. It governs the lattice's heat capacity at low temperatures, and ignores the optical branches.

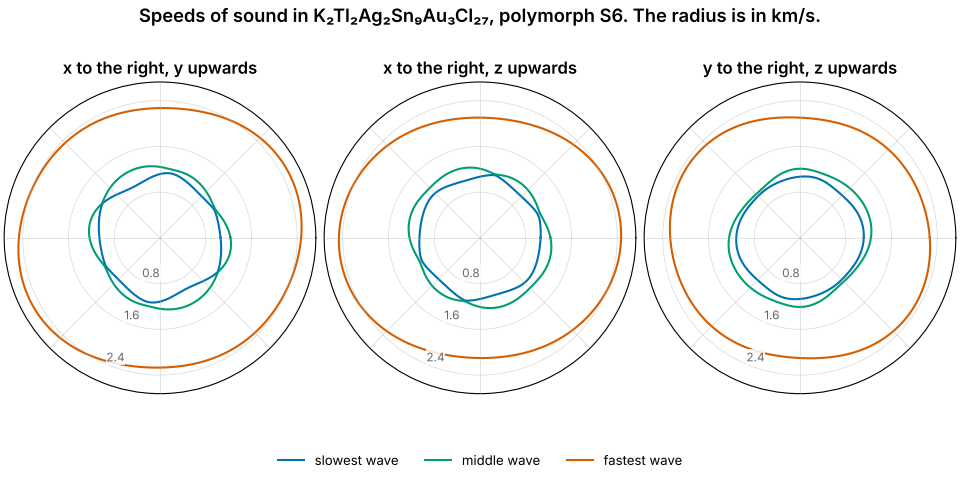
The phase speeds of the three sound waves of polymorph S6 along each direction in the three Cartesian planes. In these planes the slowest falls to 1.00 km/s, and the fastest reaches 2.52 km/s.

For error bars, the working above was repeated on 1,000 tensors. In each, every independent constant was shifted by a Gaussian draw with a standard deviation of 0.33 GPa. The noise in the pressure, 0.16 GPa, was drawn once for all the constants whose indices are both at most 3, and separately for each that has one such index. Half the range that holds the middle 68% of the results gives K = 15.0 ± 0.2 GPa, G = 5.3 ± 0.1 GPa, a Young's modulus of 14.2 ± 0.3 GPa, a Poisson's ratio of 0.342 ± 0.004, a longitudinal speed of 2.29 ± 0.01 km/s, a transverse speed of 1.12 ± 0.01 km/s and a Debye temperature of 122 ± 2 K. These leave out the uncertainty of Hill's mean itself, which the bounds put within ±0.2 GPa for K and ±0.1 GPa for G.

### Films

A film that is held to a substrate has an equal strain e in its plane and no stress on its faces. Its energy per volume is M e², where M is the plane's biaxial modulus, and its strain along the normal is proportional to e. The tensor gives these for the low-index planes:

| plane | biaxial modulus (GPa) | normal strain over e | energy at a misfit of 2% (meV/atom) |
| --- | --- | --- | --- |
| (1 0 0) | 19.8 | -0.92 | 1.4 |
| (0 1 0) | 19.4 | -1.16 | 1.4 |
| (0 0 1) | 23.4 | -1.20 | 1.7 |
| (1 1 0) | 20.8 | -0.97 | 1.5 |
| (1 0 1) | 20.6 | -1.04 | 1.5 |
| (1 0 −1) | 19.8 | -1.06 | 1.4 |
| (1 −1 0) | 21.6 | -0.97 | 1.6 |
| (0 1 1) | 21.8 | -1.16 | 1.6 |
| (0 1 −1) | 24.3 | -0.95 | 1.8 |
| (1 1 1) | 20.6 | -1.09 | 1.5 |
| (1 1 −1) | 20.6 | -0.98 | 1.5 |
| (1 −1 1) | 19.1 | -1.10 | 1.4 |
| (1 −1 −1) | 26.8 | -0.87 | 1.9 |

### How far to trust it

These are the constants of a perfect crystal at 0 K without vibrations. Warming usually softens a crystal, and pores soften a polycrystal much more. No error bar here covers the functional's own error. The cell has no centre of inversion, so a strain may polarise it. These constants are at zero electric field, and the sound speeds leave out the stiffening that such a polarisation would bring.

## Compression and biaxial strain of K2Tl2Ag2Sn9Au3Cl27, polymorph S6

The elastic constants hold for small strains. These calculations go further, to see how the crystal stiffens under pressure, which of its bonds give way, and what it would cost to hold it to a substrate. They also follow its gap.

### The set-up

The settings and the unstrained structure are those of the elastic constants: VASP with plane waves up to 600 eV and r²SCAN+rVV10, in a cell of 45 atoms with a 2×2×2 k-mesh. There is no spin polarisation or spin–orbit coupling. Normal stresses first have the finite basis's offset taken off, which the strained cells put at 0.078 GPa, with tension positive, times the unstrained volume over the cell's own. The unstrained cell keeps a stress of 0.013 0.005 0.006 0.002 0.001 -0.002 GPa, with tension positive and in the order xx, yy, zz, yz, xz, xy. All pressures, stresses and energies here are counted from the unstrained cell's. A gap is the least over the k-mesh and the two k-points at which an earlier k-mesh had its band edges, so an edge that moved elsewhere, or to another k-point that was equivalent before the strain, would be missed. The k-points are in the calculated cell's reciprocal vectors. A relaxation starts from a guess in the open learned potential PET-OMat, as far as that stays near the start, and DFT takes it to forces under 10 meV/Å, or 20 after eight points. One that doesn't get there may end by repeating its best geometry. For each point the listings have VASP's last cycle, its energy in eV and its stress, and then the largest force. The stress is in kbar, in the order xx, yy, zz, xy, yz, zx, and is positive in compression, so a tenth of the mean of the first three is a pressure in GPa. The unstrained cell's last point was:

```
DAV:  14    -0.732275827219E+03   -0.14319E-07   -0.15126E-07  2368   0.537E-03
   1 F= -.73227583E+03 E0= -.73227583E+03  d E =-.186017E-11
  in kB      -0.91176    -0.83419    -0.84566     0.01815    -0.01680    -0.00501
```

The levels, in eV, are:

```
on the mesh  k = 0.0000 0.0000 0.5000  highest filled 1.2007  lowest empty 3.5536
on the mesh  k = 0.0000 0.5000 0.0000  highest filled 1.0777  lowest empty 3.5260
at an edge   k = 0.0000 0.0000 0.5000  highest filled 1.2007  lowest empty 3.5536
at an edge   k = 0.0000 0.3333 0.0000  highest filled 1.0736  lowest empty 3.5437
```

The gap is 3.5260 − 1.2007 = 2.3253 eV.

### Under pressure

At each pressure the cell and the atoms relax to the least enthalpy, E + PV. The cell keeps its atoms and whatever symmetry it has, so a transition that needs a larger or less symmetric one would not show. Space groups are those found within 0.01 Å.

At a target of 0.50 GPa the points were:

```
point 1
DAV:  13    -0.732102533064E+03   -0.14570E-05   -0.28129E-06  3280   0.245E-02
   1 F= -.73210253E+03 E0= -.73210253E+03  d E =-.442981E-30
  in kB       4.06949     3.75192     4.46081    -0.32743    -0.07441    -0.28876
  largest force 148.7 meV/Å
point 2
DAV:  20    -0.732146234731E+03    0.16917E-05   -0.18857E-06  3072   0.184E-02
   1 F= -.73214623E+03 E0= -.73214623E+03  d E =-.504609E-20
  in kB       3.96441     3.52105     4.59515    -0.12191    -0.16742    -0.04436
  largest force 72.0 meV/Å
point 3
DAV:  20    -0.732173355655E+03    0.82094E-06   -0.28699E-06  3032   0.178E-02
   1 F= -.73217336E+03 E0= -.73217336E+03  d E =-.487316E-15
  in kB       3.66546     3.53162     3.71251     0.14235    -0.11849     0.36283
  largest force 101.0 meV/Å
point 4
DAV:  17    -0.732193930036E+03    0.21255E-05   -0.13455E-05  4480   0.233E-02
   1 F= -.73219393E+03 E0= -.73219393E+03  d E =-.891673E-18
  in kB       3.41420     3.64542     3.27176     0.20484    -0.18347     0.35921
  largest force 144.4 meV/Å
point 5
DAV:   5    -0.732207642381E+03    0.49941E-06   -0.21068E-06  3160   0.179E-02
   1 F= -.73220764E+03 E0= -.73220764E+03  d E =-.588449E-35
  in kB       4.18215     4.39555     4.14617    -0.01103     0.02996     0.05420
  largest force 90.0 meV/Å
point 6
DAV:  12    -0.732207645037E+03    0.18721E-05   -0.37743E-06  3560   0.232E-02
   1 F= -.73220765E+03 E0= -.73220765E+03  d E =-.366592E-32
  in kB       4.18445     4.40002     4.14502    -0.01010     0.03184     0.05346
  largest force 92.0 meV/Å
point 7
DAV:  27    -0.732216346933E+03   -0.80202E-06   -0.47183E-06  3376   0.180E-02
   1 F= -.73221635E+03 E0= -.73221635E+03  d E =-.281785E-33
  in kB       3.75314     3.78902     3.98579     0.02313    -0.05439     0.06775
  largest force 36.1 meV/Å
point 8
DAV:  12    -0.732216319217E+03    0.99610E-06   -0.86132E-06  4155   0.291E-02
   1 F= -.73221632E+03 E0= -.73221632E+03  d E =-.261188E-13
  in kB       3.89001     3.92685     4.12118     0.02549    -0.05854     0.06629
  largest force 42.5 meV/Å
point 9
DAV:  16    -0.732214162735E+03    0.12238E-06   -0.50050E-06  3525   0.256E-02
   1 F= -.73221416E+03 E0= -.73221416E+03  d E =-.580720-114
  in kB       4.00803     4.06291     4.13987     0.00865    -0.04843     0.00062
  largest force 67.1 meV/Å
point 10
DAV:  13    -0.732216612969E+03    0.21973E-05   -0.61250E-06  3915   0.268E-02
   1 F= -.73221661E+03 E0= -.73221661E+03  d E =-.711753-103
  in kB       4.02742     4.12423     4.10945     0.04083    -0.01211     0.01602
  largest force 10.5 meV/Å
point 11
DAV:  12    -0.732218112264E+03   -0.42006E-06   -0.45349E-06  3420   0.204E-02
   1 F= -.73221811E+03 E0= -.73221811E+03  d E =-.119195E-96
  in kB       4.03806     4.10475     4.13906     0.02335    -0.03241     0.02012
  largest force 14.1 meV/Å
```

The last point's cell, positions and forces are:

```
  volume of cell :     1266.42
      direct lattice vectors                 reciprocal lattice vectors
    10.158109170 -0.007062729 -0.016603873     0.098470149  0.017836073  0.008705641
    -1.874811721 10.339704984  0.022199183     0.000115012  0.096672631  0.029241831
    -0.405303371 -3.645331569 12.052952568     0.000135438 -0.000153482  0.082925358

 POSITION                                       TOTAL-FORCE (eV/Angst)
 -----------------------------------------------------------------------------------
      5.17829     -2.56249     11.29183         0.000380      0.000771      0.000076
      6.14864      5.70847     11.12704         0.000711      0.000699     -0.000442
      6.99160     -0.20624      2.19243         0.000480      0.000681      0.000375
      5.23149      2.90831      2.93794         0.001064      0.000965     -0.002687
      9.03954      2.43977      3.74465         0.000158      0.000320      0.000133
      9.12791     -0.17937      6.13177        -0.000084      0.001436     -0.000052
     -0.05116      3.30317      6.97444        -0.000019      0.000581     -0.001701
     -0.51111      7.41796      6.85116         0.000447      0.000236      0.000443
      0.00918      6.33854     10.29044        -0.000064     -0.000064     -0.000731
      3.45870      5.35866      5.02552        -0.000054      0.000407      0.000531
      4.96165      7.32011      7.48013         0.000722     -0.004176      0.000463
      2.60220      4.96206      8.52021         0.000827      0.001603     -0.002153
      2.24998      0.47243      7.59945         0.000505      0.000257     -0.000174
      6.23261     -0.05586      8.33294         0.002001      0.000868      0.000800
      4.45604      2.30303     10.04558        -0.000780      0.002184     -0.004747
      5.45441      6.33275      1.70435         0.000258     -0.000906     -0.000181
      7.99651      2.71771      9.76541        -0.001606     -0.000911      0.001115
      7.19073      5.25044      4.76098        -0.000209      0.000046      0.000520
      9.51504     -1.61529      9.50020        -0.000323      0.002570      0.001351
      2.37351     -0.54598     11.65944        -0.001543      0.000665      0.000296
      1.72696      5.63568      1.93682        -0.001494     -0.001488     -0.001045
      1.03768      2.53209     10.53479        -0.001346     -0.002936      0.000948
      1.52538      9.27104      1.80850        -0.000045     -0.000963     -0.000356
     -1.41960      7.78367      3.16442         0.000933      0.000725     -0.000372
      0.44408      0.49039      1.29863         0.000259      0.000560      0.000293
      4.29928     -1.24958      5.25547         0.001425     -0.000741      0.000814
      2.30081      1.65238      4.13383        -0.000013      0.000521     -0.000158
      0.30704      5.38389      4.65621        -0.000349      0.001091     -0.000367
      3.87016     -2.13938      8.51410        -0.001250      0.001095      0.001307
      0.48869     -0.16188      4.04981        -0.003193     -0.002335      0.000862
      3.74956      1.40830      1.33129        -0.003566      0.003277      0.003018
      7.92651      1.06553      0.31984        -0.001778     -0.003611     -0.001028
      8.23779      2.10392      6.03424         0.001609     -0.000152     -0.004192
     -1.85431      6.59679      8.71215        -0.001090     -0.004605     -0.001365
      4.54738      4.96962      7.14535        -0.003351      0.000270     -0.002514
      6.40480      0.98152     10.52725         0.000505     -0.001085      0.003737
      6.97414      4.53356      2.39710         0.004233      0.000660     -0.000719
      0.81540      4.46513      0.01691         0.000752      0.001829      0.000083
     -0.64825      8.46027      0.75169         0.001636     -0.000758     -0.000644
      3.82759      1.02058      5.92174         0.002461     -0.000548     -0.004659
      8.49919      3.69718      0.38449        -0.000778      0.004632     -0.000757
      5.70733      2.61926      6.63317        -0.000107     -0.003555      0.013628
      6.98637      4.44246      8.11076         0.002101     -0.000266     -0.000723
      3.21420      4.49924     11.83126        -0.000428      0.000077      0.000404
      5.47986      7.99376      4.39361         0.000003      0.000075      0.000570
 -----------------------------------------------------------------------------------
    total drift:                               -0.000401      0.003389     -0.008437
```

The levels, in eV, are:

```
on the mesh  k = 0.5000 0.0000 0.5000  highest filled 1.5021  lowest empty 3.9190
on the mesh  k = 0.0000 0.0000 0.5000  highest filled 1.4973  lowest empty 3.7833
at an edge   k = 0.0000 0.0000 0.5000  highest filled 1.4972  lowest empty 3.7833
at an edge   k = 0.0000 0.3333 0.0000  highest filled 1.3585  lowest empty 3.8099
```

The gap is 3.7833 − 1.5021 = 2.2812 eV.

At a target of 1.50 GPa the points were:

```
point 1
DAV:  16    -0.731812601052E+03   -0.25786E-06   -0.79422E-07  3016   0.115E-02
   1 F= -.73181260E+03 E0= -.73181260E+03  d E =-.328796E-34
  in kB      12.20023    12.61106    12.96310    -0.16002    -0.02096    -0.08967
  largest force 221.2 meV/Å
point 2
DAV:  30    -0.731833288470E+03    0.15154E-05   -0.19700E-06  2584   0.170E-02
   1 F= -.73183329E+03 E0= -.73183329E+03  d E =-.416361E-19
  in kB      13.36730    13.81013    13.95090     0.02876    -0.04686     0.24476
  largest force 61.1 meV/Å
point 3
DAV:  17    -0.731833422930E+03    0.12955E-05   -0.34159E-06  3104   0.224E-02
   1 F= -.73183342E+03 E0= -.73183342E+03  d E =-.604114E-20
  in kB      14.02488    14.18533    14.03549     0.02522     0.04588     0.14657
  largest force 46.6 meV/Å
point 4
DAV:  48    -0.731845950422E+03   -0.82987E-06   -0.16298E-06  2368   0.147E-02
   1 F= -.73184595E+03 E0= -.73184595E+03  d E =-.601142E-16
  in kB      13.98217    14.01199    13.98436     0.06121    -0.05213    -0.00093
  largest force 49.2 meV/Å
point 5
DAV:  32    -0.731850717519E+03    0.16087E-05   -0.14387E-05  4312   0.293E-02
   1 F= -.73185072E+03 E0= -.73185072E+03  d E =-.396108E-15
  in kB      13.81620    13.78012    13.98687     0.02392    -0.12052    -0.03937
  largest force 55.5 meV/Å
point 6
DAV:  14    -0.731846636847E+03    0.16691E-05   -0.44772E-06  3600   0.261E-02
   1 F= -.73184664E+03 E0= -.73184664E+03  d E =-.546077E-22
  in kB      13.30486    13.36634    13.40609     0.06948    -0.01846     0.01933
  largest force 68.3 meV/Å
point 7
DAV:  31    -0.731788204001E+03    0.13245E-05   -0.75156E-06  3896   0.379E-02
   1 F= -.73178820E+03 E0= -.73178820E+03  d E =-.210555E-26
  in kB      14.79717    14.97494    14.77205    -0.05083    -0.01733     0.00505
  largest force 110.8 meV/Å
point 8
DAV:  26    -0.731822214597E+03   -0.23253E-06   -0.13458E-06  2560   0.163E-02
   1 F= -.73182221E+03 E0= -.73182221E+03  d E =-.133866E-19
  in kB      13.99764    14.03288    13.99890     0.05949    -0.03131     0.03472
  largest force 47.6 meV/Å
point 9
DAV:  22    -0.731811401659E+03    0.18730E-05   -0.19670E-06  2592   0.186E-02
   1 F= -.73181140E+03 E0= -.73181140E+03  d E =-.204372E-18
  in kB      14.62885    14.63233    14.64280     0.02030    -0.02434     0.02548
  largest force 92.0 meV/Å
point 10
DAV:  34    -0.731818133020E+03    0.10050E-05   -0.44333E-06  2808   0.188E-02
   1 F= -.73181813E+03 E0= -.73181813E+03  d E =-.394416E-17
  in kB      14.74854    14.79187    14.86568    -0.04434     0.00582    -0.03517
  largest force 51.7 meV/Å
point 11
DAV:  30    -0.731919735316E+03    0.21841E-05   -0.96387E-06  4240   0.287E-02
   1 F= -.73191974E+03 E0= -.73191974E+03  d E =-.109629E-13
  in kB      12.15408    12.07194    12.35779    -0.05485    -0.01182    -0.06491
  largest force 129.0 meV/Å
point 12
DAV:  16    -0.731818153680E+03    0.16140E-06   -0.10785E-06  3088   0.137E-02
   1 F= -.73181815E+03 E0= -.73181815E+03  d E =-.839861E-22
  in kB      14.53975    14.57195    14.65741    -0.04574     0.00724    -0.03448
  largest force 31.1 meV/Å
point 13
DAV:  32    -0.731852884110E+03    0.14141E-05   -0.54857E-06  3552   0.246E-02
   1 F= -.73185288E+03 E0= -.73185288E+03  d E =-.178934E-16
  in kB      13.78243    13.86085    13.90729     0.01143    -0.06940     0.01800
  largest force 32.4 meV/Å
point 14
DAV:  19    -0.731854511540E+03   -0.16196E-06   -0.83630E-07  2880   0.139E-02
   1 F= -.73185451E+03 E0= -.73185451E+03  d E =-.388085E-16
  in kB      13.86104    13.96988    13.93075     0.04017    -0.05158     0.02285
  largest force 43.8 meV/Å
point 15
DAV:  49    -0.731850251692E+03    0.10579E-05   -0.28611E-06  2560   0.202E-02
   1 F= -.73185025E+03 E0= -.73185025E+03  d E =-.358972E-15
  in kB      14.00864    14.08716    14.09508     0.05497    -0.06580     0.03370
  largest force 20.4 meV/Å
point 16
DAV:  15    -0.731848430218E+03    0.49576E-06   -0.62354E-06  3392   0.240E-02
   1 F= -.73184843E+03 E0= -.73184843E+03  d E =-.204431E-15
  in kB      14.23291    14.26660    14.23955     0.06022    -0.02089     0.02040
  largest force 15.7 meV/Å
```

The last point's cell, positions and forces are:

```
  volume of cell :     1205.27
      direct lattice vectors                 reciprocal lattice vectors
    10.054312396  0.020948087 -0.003500542     0.099425744  0.017814458  0.008761464
    -1.827411112 10.181264858  0.036294212    -0.000193971  0.098078577  0.029799876
    -0.395864416 -3.573127098 11.757445943     0.000030201 -0.000297456  0.084963104

 POSITION                                       TOTAL-FORCE (eV/Angst)
 -----------------------------------------------------------------------------------
      5.16883     -2.46855     10.94627         0.002739      0.003686      0.002499
      6.11643      5.59418     10.92680         0.002705      0.001660      0.000211
      6.83353     -0.11384      2.20482        -0.000772     -0.000948     -0.000289
      5.16403      2.97557      2.84385        -0.001260      0.000565     -0.002559
      8.96554      2.42712      3.65653        -0.002324      0.002297     -0.002620
      9.08197     -0.19932      6.04955        -0.002647     -0.001658      0.001142
     -0.02090      3.25278      6.86552         0.001166      0.006524     -0.002795
     -0.49369      7.30302      6.63703         0.003302      0.001461     -0.000583
      0.08040      6.28293     10.08534        -0.000202     -0.000340     -0.000549
      3.47732      5.36322      4.86545        -0.003322     -0.002355     -0.005071
      4.99576      7.23426      7.38574         0.000742      0.005325     -0.004541
      2.53795      4.94663      8.27280        -0.004039     -0.001345     -0.000418
      2.18263      0.47477      7.43153        -0.005062      0.001694     -0.003439
      6.13568     -0.04167      8.15363         0.006751     -0.002489      0.004970
      4.33269      2.35955      9.72673        -0.000606     -0.002486      0.007443
      5.46946      6.36243      1.61462        -0.002905      0.000945      0.001313
      7.86207      2.60533      9.70401         0.001566      0.000247      0.000455
      7.13871      5.21961      4.76372        -0.004686     -0.000338     -0.000157
      9.42260     -1.54082      9.31689        -0.000053      0.003846     -0.002521
      2.44642     -0.48268     11.24064         0.002237     -0.003384      0.001139
      1.85999      5.57374      1.85133         0.004301     -0.001103      0.000408
      1.00735      2.60090     10.18594         0.005213      0.003030     -0.002649
      1.51114      9.14212      1.82653        -0.000863     -0.003056     -0.001450
     -1.37320      7.58477      3.09226        -0.001125     -0.000626      0.000186
      0.43451      0.48049      1.26499         0.000787      0.000998      0.001889
      4.20502     -1.26271      5.09949        -0.001191      0.001702     -0.001641
      2.24847      1.71304      3.99735        -0.002541      0.000062     -0.001816
      0.37676      5.24101      4.51463         0.002754      0.000562      0.001769
      3.81254     -2.09090      8.25205        -0.001124     -0.000395     -0.005245
      0.58654     -0.23591      3.99992        -0.001490     -0.002350     -0.003848
      3.74789      1.40363      1.26233         0.003125     -0.002445     -0.002089
      7.87847      1.07961      0.34158         0.001588     -0.002779     -0.001633
      8.17829      2.06981      5.94081         0.004480     -0.006075      0.006030
     -1.80681      6.48484      8.51122         0.000750      0.000620      0.001193
      4.54023      4.90683      6.98493         0.003199      0.004159      0.014765
      6.14991      0.92064     10.40443        -0.004265      0.003005     -0.009217
      6.95051      4.57337      2.39078         0.003305      0.001540     -0.000482
      0.48728      0.85887     11.70993        -0.001433     -0.000209      0.002267
     -0.60925      8.29168      0.68070        -0.000533      0.001339     -0.001308
      3.76769      1.01591      5.76076        -0.003886     -0.013951      0.005722
      8.51539      3.67945      0.46602        -0.003445     -0.002647      0.002933
      5.65807      2.55094      6.51755        -0.001075      0.004137     -0.009387
      6.95174      4.33005      8.02822         0.001138      0.000029      0.004666
      3.15738      4.50884     11.53594        -0.001296     -0.000976      0.000186
      5.44858      7.93968      4.33929         0.000297      0.002521      0.005119
 -----------------------------------------------------------------------------------
    total drift:                                0.000475     -0.005566      0.000983
```

The levels, in eV, are:

```
on the mesh  k = 0.5000 0.0000 0.5000  highest filled 1.9902  lowest empty 4.3033
on the mesh  k = 0.0000 0.0000 0.5000  highest filled 1.9723  lowest empty 4.1338
at an edge   k = 0.0000 0.0000 0.5000  highest filled 1.9724  lowest empty 4.1338
at an edge   k = 0.0000 0.3333 0.0000  highest filled 1.8354  lowest empty 4.1865
```

The gap is 4.1338 − 1.9902 = 2.1436 eV.

Together, the points are:

| pressure (GPa) | volume (Å³/atom) | energy (meV/atom) | a, b, c (Å) | space group | gap (eV) | Ag–Cl (Å) | Au–Cl (Å) | K–Cl (Å) | Sn–Cl (Å) | Tl–Cl (Å) |
| --- | --- | --- | --- | --- | --- | --- | --- | --- | --- | --- |
| 0.000 | 29.021 | 0.00 | 10.2189, 10.6069, 12.7905 | P1 | 2.325 | 2.6898 | 2.9431 | 3.2493 | 2.4508 | 3.2701 |
| 0.498 | 28.143 | 1.28 | 10.1581, 10.5083, 12.5987 | P1 | 2.281 | 2.6912 | 2.9037 | 3.2169 | 2.4501 | 3.2398 |
| 1.518 | 26.784 | 9.50 | 10.0543, 10.3440, 12.2948 | P1 | 2.144 | 2.6915 | 2.8370 | 3.1680 | 2.4502 | 3.1917 |

By 1.52 GPa the crystal's lengths have changed by -2.64% on average, and its mean bond lengths by +0.06% for Ag–Cl, -3.60% for Au–Cl, -2.50% for K–Cl, -0.02% for Sn–Cl and -2.40% for Tl–Cl. The columns of bonds follow the same pairs of atoms at every pressure, those that at rest are within 1.2 times an atom's nearest distance and under 1 Å longer than the sum of the covalent radii, or else under 1.1 times that sum, counting only a cation's distances to anions.

The Birch–Murnaghan equation of third order is P = (3K/2)(x⁷ − x⁵)[1 + (3/4)(K′ − 4)(x² − 1)], with x = (V₀/V)^(1/3). With V₀ held at 29.021 Å³/atom, a fit to 3 points gives K = 14.7 GPa and K′ = 6.28. It returns the pressures 0.000 0.498 1.518 GPa, and misses none by more than 0.000. A single crystal under pressure has the same stress everywhere, so K should equal Reuss's bound from the elastic tensor, which is 14.7 GPa.

The parabola through the three points nearest to zero pressure gives the gap a slope of -73.3 meV/GPa. Against the logarithm of the volume the slope, which is the gap's deformation potential, is +0.92 eV.

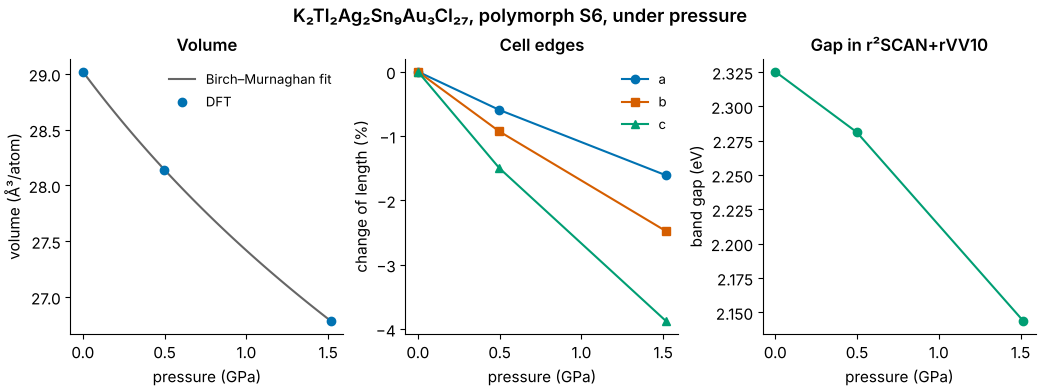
The volume of polymorph S6 against pressure (left), and the change in its cell's edges (middle) and its gap in DFT (right). That is the conventional P1 cell of these runs, whose a, b and c at rest are 10.22, 10.61 and 12.79 Å. At 1.52 GPa the volume is 7.7% smaller than at rest.

### As a strained film

The (0 0 1) planes are the lattice's most widely spaced, with the normal (0.00, 0.00, 1.00), and are the one orientation tried for a film. That plane is stretched or squeezed equally in all directions, as a substrate would hold it, with a positive misfit for a stretch, while the atoms, the thickness and the tilt of the cell's third axis relax. The cell is bulk crystal, with no surface or interface.

At a misfit of -2.0% the points were:

```
point 1
DAV:  17    -0.731939602466E+03   -0.20210E-06   -0.12746E-06  3088   0.159E-02
   1 F= -.73193960E+03 E0= -.73193960E+03  d E =-.581681E-40
  in kB      20.49137    21.79842    11.23120     0.02375     0.95975     0.29924
  largest force 499.6 meV/Å
point 2
DAV:  16    -0.732156484795E+03    0.11882E-05   -0.25144E-06  3112   0.216E-02
   1 F= -.73215648E+03 E0= -.73215648E+03  d E =-.227329E-33
  in kB       9.40257     8.92701     1.98526     0.20552     0.46559     0.17298
  largest force 86.8 meV/Å
point 3
DAV:  34    -0.732192263671E+03    0.25504E-06   -0.60857E-06  3320   0.233E-02
   1 F= -.73219226E+03 E0= -.73219226E+03  d E =-.580021E-25
  in kB       5.28604     4.31999    -0.16127     0.19178     0.08124     0.06850
  largest force 53.5 meV/Å
point 4
DAV:  39    -0.732196053267E+03    0.13375E-05   -0.34490E-06  3320   0.179E-02
   1 F= -.73219605E+03 E0= -.73219605E+03  d E =-.264659E-18
  in kB       2.71524     2.12906    -3.10845     0.30377    -0.16827     0.05091
  largest force 476.6 meV/Å
point 5
DAV:  14    -0.732194828530E+03   -0.93288E-06   -0.18222E-06  3136   0.192E-02
   1 F= -.73219483E+03 E0= -.73219483E+03  d E =-.594854E-44
  in kB       3.79093     3.17897    -1.50150     0.32075    -0.07871    -0.01424
  largest force 46.1 meV/Å
point 6
DAV:  24    -0.732201309369E+03    0.81345E-08   -0.45175E-06  3272   0.213E-02
   1 F= -.73220131E+03 E0= -.73220131E+03  d E =-.832551E-21
  in kB       4.34988     3.63162    -0.80994     0.24456    -0.02714    -0.08880
  largest force 44.4 meV/Å
point 7
DAV:  42    -0.732202369631E+03   -0.68436E-06   -0.92379E-06  3488   0.213E-02
   1 F= -.73220237E+03 E0= -.73220237E+03  d E =-.553979E-21
  in kB       4.37067     3.83864    -0.71678     0.25985    -0.00222     0.00839
  largest force 23.7 meV/Å
point 8
DAV:  22    -0.732202073740E+03    0.23765E-06   -0.69297E-06  3568   0.211E-02
   1 F= -.73220207E+03 E0= -.73220207E+03  d E =-.220231E-20
  in kB       4.00396     3.56824    -0.94438     0.29106    -0.01368    -0.00582
  largest force 214.6 meV/Å
point 9
DAV:  21    -0.732202675678E+03   -0.15352E-05   -0.24024E-06  2840   0.187E-02
   1 F= -.73220268E+03 E0= -.73220268E+03  d E =-.484135E-21
  in kB       4.19836     3.68693    -0.85111     0.30281    -0.01566    -0.00835
  largest force 95.3 meV/Å
point 10
DAV:  18    -0.732202137308E+03    0.17380E-05   -0.37257E-06  3000   0.216E-02
   1 F= -.73220214E+03 E0= -.73220214E+03  d E =-.960144E-22
  in kB       4.02855     3.48892    -0.94493     0.36897    -0.04183    -0.09279
  largest force 111.0 meV/Å
point 11
DAV:  20    -0.732200798817E+03    0.97799E-06   -0.48296E-06  3016   0.215E-02
   1 F= -.73220080E+03 E0= -.73220080E+03  d E =-.633136E-22
  in kB       3.71561     3.17698    -1.11668     0.38792    -0.07353    -0.12322
  largest force 62.8 meV/Å
point 12
DAV:  15    -0.732202388067E+03    0.24699E-06   -0.17943E-05  5048   0.334E-02
   1 F= -.73220239E+03 E0= -.73220239E+03  d E =-.205019E-21
  in kB       4.10511     3.59133    -0.90895     0.31218    -0.03088    -0.06593
  largest force 51.0 meV/Å
point 13
DAV:  14    -0.732202611980E+03    0.21084E-05   -0.14160E-06  2560   0.170E-02
   1 F= -.73220261E+03 E0= -.73220261E+03  d E =-.531343E-21
  in kB       4.18879     3.69570    -0.82328     0.25914    -0.02464     0.00860
  largest force 35.7 meV/Å
point 14
DAV:  14    -0.732202601655E+03   -0.10853E-05   -0.18412E-06  3304   0.252E-02
   1 F= -.73220260E+03 E0= -.73220260E+03  d E =-.350897E-43
  in kB       4.12760     3.61427    -0.91478     0.25643    -0.02412    -0.00503
  largest force 19.8 meV/Å
```

The last point's cell, positions and forces are:

```
  volume of cell :     1286.22
      direct lattice vectors                 reciprocal lattice vectors
    10.014557900 -0.013499700  0.004004400     0.099875767  0.018090031  0.008131829
    -1.854987800 10.227844200  0.030290000     0.000120530  0.097711330  0.027973594
    -0.371112600 -3.592301100 12.549451200    -0.000032160 -0.000241613  0.079614646

 POSITION                                       TOTAL-FORCE (eV/Angst)
 -----------------------------------------------------------------------------------
      5.19105     -2.52165     11.74289        -0.004335      0.000904      0.006156
      6.22660      5.66990     11.63429         0.000402      0.000639      0.000372
      6.97490     -0.24141      2.18577         0.001447     -0.000325     -0.000343
      5.09037      2.80012      3.08496        -0.001917     -0.000723     -0.001550
      8.86236      2.38811      3.89606        -0.001266      0.001461      0.000522
      9.02007     -0.21346      6.30981        -0.000167     -0.002108      0.000155
     -0.01166      3.31676      7.09354         0.000020      0.000656     -0.000021
     -0.50555      7.34271      7.26348        -0.000439      0.000610      0.001199
     -0.00948      6.27622     10.72122         0.001291      0.000497      0.000287
      3.34099      5.22446      5.33813        -0.000939     -0.000662      0.001382
      4.90551      7.27427      7.66827        -0.000320      0.001298      0.000781
      2.61068      4.91912      8.91801        -0.000530      0.000478      0.001098
      2.21423      0.51498      7.98819        -0.001037     -0.000114      0.001717
      6.19003     -0.02879      8.73653        -0.000493     -0.000310      0.000406
      4.54506      2.35358     10.53467        -0.000539      0.001460      0.001639
      5.23745      6.22251      1.86609        -0.002270      0.000114      0.001472
      8.08396      2.69297     10.00178         0.002569     -0.001364      0.000146
      7.01534      5.16748      4.86776        -0.000577      0.000407     -0.000186
      9.36474     -1.54828      9.92199        -0.000911      0.001367      0.000723
      2.40317     -0.53216     12.20177         0.002672     -0.000317     -0.003325
      1.71663      5.43771      2.16633         0.001482     -0.001729      0.002208
      1.10047      2.58182     11.24955         0.000794      0.000428      0.003264
      1.56074      9.12086      1.91138         0.003357     -0.000015      0.000360
     -1.48375      7.68768      3.16144        -0.000979     -0.001651     -0.000032
      0.53492      0.55165      1.35554         0.000225      0.003248     -0.002733
      4.13893     -1.28515      5.55575         0.000294     -0.002399      0.001439
      2.20419      1.59771      4.42829        -0.002721     -0.003373      0.000003
      0.22472      5.50778      4.86112         0.004122      0.003240      0.001428
      3.83469     -2.09417      8.95064         0.001309     -0.002199     -0.003731
      0.37579     -0.17877      4.08141         0.002479      0.007070     -0.001023
      3.78703      1.34825      1.33487         0.016131     -0.005235     -0.010311
      7.89248      1.07873      0.33250        -0.001709      0.000250     -0.002230
      8.13888      2.07240      6.21624        -0.002076      0.001274      0.001644
     -1.86723      6.54459      9.12775        -0.002345     -0.003511     -0.000855
      4.47812      4.91026      7.44534        -0.000341     -0.001222      0.001890
      6.50726      1.02663     10.89750        -0.000912     -0.001604     -0.001003
      6.79501      4.44547      2.49761        -0.000958     -0.000346      0.001080
      0.82220      4.40016      0.17618        -0.002821      0.001335      0.003152
     -0.61099      8.38953      0.77556        -0.000444     -0.002259      0.000129
      3.71267      0.99972      6.21736        -0.001968     -0.001246      0.002985
      8.30627      3.74007      0.43047        -0.000974     -0.001594      0.000355
      5.63472      2.55382      6.92544         0.000057      0.006465     -0.013674
      6.89504      4.37372      8.42292        -0.005705      0.000392      0.003558
      3.29272      4.50971     12.35399         0.001824      0.001460     -0.001256
      5.27055      7.90038      4.54151        -0.000781     -0.000748      0.000724
 -----------------------------------------------------------------------------------
    total drift:                               -0.007643     -0.001994     -0.000630
```

The levels, in eV, are:

```
on the mesh  k = 0.5000 0.0000 0.5000  highest filled 1.3052  lowest empty 3.8163
on the mesh  k = 0.0000 0.5000 0.0000  highest filled 1.2308  lowest empty 3.6640
at an edge   k = 0.0000 0.0000 0.5000  highest filled 1.3038  lowest empty 3.7187
at an edge   k = 0.0000 0.3333 0.0000  highest filled 1.2237  lowest empty 3.6860
```

The gap is 3.6640 − 1.3052 = 2.3588 eV.

At a misfit of +2.0% the points were:

```
point 1
DAV:  13    -0.731972430599E+03    0.20090E-06   -0.49855E-06  3568   0.252E-02
   1 F= -.73197243E+03 E0= -.73197243E+03  d E =-.492137E-44
  in kB     -17.82354   -18.58604   -10.63788     0.01914    -0.65506    -0.15084
  largest force 410.8 meV/Å
point 2
DAV:  15    -0.732166669785E+03   -0.19494E-05   -0.20791E-05  6120   0.397E-02
   1 F= -.73216667E+03 E0= -.73216667E+03  d E =-.830607E-31
  in kB      -8.91698    -8.24189    -2.83317    -0.29332    -0.37343    -0.05524
  largest force 56.6 meV/Å
point 3
DAV:  20    -0.732194051182E+03    0.73560E-08   -0.64677E-06  3528   0.249E-02
   1 F= -.73219405E+03 E0= -.73219405E+03  d E =-.299430E-22
  in kB      -5.66597    -4.97980    -0.49940    -0.14906     0.08268     0.02649
  largest force 30.2 meV/Å
point 4
DAV:  27    -0.732199262091E+03    0.46745E-06   -0.47755E-06  3544   0.269E-02
   1 F= -.73219926E+03 E0= -.73219926E+03  d E =-.262267E-14
  in kB      -5.27581    -4.72219    -0.63073    -0.16675     0.05978     0.05137
  largest force 43.6 meV/Å
point 5
DAV:  44    -0.732199596858E+03   -0.58723E-06   -0.19053E-05  4440   0.322E-02
   1 F= -.73219960E+03 E0= -.73219960E+03  d E =-.413132-120
  in kB      -5.90459    -5.38100    -1.19093    -0.17757     0.00194    -0.01028
  largest force 28.5 meV/Å
point 6
DAV:  14    -0.732199577193E+03   -0.15016E-06   -0.14958E-05  4496   0.287E-02
   1 F= -.73219958E+03 E0= -.73219958E+03  d E =-.417922E-32
  in kB      -5.60758    -5.08751    -0.89375    -0.17525     0.00255    -0.01237
  largest force 22.4 meV/Å
point 7
DAV:  26    -0.732201058876E+03    0.43678E-07   -0.64407E-06  3576   0.139E-02
   1 F= -.73220106E+03 E0= -.73220106E+03  d E =-.220128E-22
  in kB      -5.57933    -5.08029    -0.84656    -0.16020     0.00096     0.00912
  largest force 184.6 meV/Å
point 8
DAV:  22    -0.732200403244E+03   -0.87295E-06   -0.70711E-06  3488   0.197E-02
   1 F= -.73220040E+03 E0= -.73220040E+03  d E =-.163958E-17
  in kB      -5.44970    -4.94006    -0.62039    -0.10944     0.03665     0.00391
  largest force 121.6 meV/Å
point 9
DAV:  20    -0.732199584839E+03    0.18726E-05   -0.15198E-06  2560   0.170E-02
   1 F= -.73219958E+03 E0= -.73219958E+03  d E =-.430128E-12
  in kB      -5.49450    -5.06597    -0.73366    -0.07060    -0.08252     0.10976
  largest force 92.5 meV/Å
point 10
DAV:  14    -0.732199275747E+03    0.58046E-06   -0.15601E-05  4680   0.261E-02
   1 F= -.73219928E+03 E0= -.73219928E+03  d E =-.543607E-11
  in kB      -5.46404    -5.09483    -0.80176    -0.01586     0.03029     0.05298
  largest force 169.2 meV/Å
point 11
DAV:  17    -0.732198192748E+03   -0.56875E-06   -0.71441E-06  4376   0.214E-02
   1 F= -.73219819E+03 E0= -.73219819E+03  d E =-.760744-122
  in kB      -5.44118    -5.11093    -0.89866     0.05768    -0.01437     0.02849
  largest force 57.5 meV/Å
point 12
DAV:  23    -0.732190200221E+03   -0.12066E-05   -0.24072E-06  2840   0.192E-02
   1 F= -.73219020E+03 E0= -.73219020E+03  d E =-.914499-120
  in kB      -5.55796    -5.09043    -1.15772    -0.14217    -0.33715    -0.00755
  largest force 144.0 meV/Å
point 13
DAV:  21    -0.732199368484E+03   -0.18670E-06   -0.53845E-06  4056   0.210E-02
   1 F= -.73219937E+03 E0= -.73219937E+03  d E =-.207318-117
  in kB      -5.52500    -4.97550    -0.80192    -0.04648     0.04291    -0.04316
  largest force 35.4 meV/Å
point 14
DAV:  25    -0.732198820220E+03    0.78478E-07   -0.19828E-06  2424   0.165E-02
   1 F= -.73219882E+03 E0= -.73219882E+03  d E =-.535787-114
  in kB      -5.54361    -4.92560    -0.82804    -0.09484    -0.05128     0.00009
  largest force 50.3 meV/Å
point 15
DAV:  19    -0.732199814317E+03   -0.16853E-06   -0.14622E-06  2560   0.163E-02
   1 F= -.73219981E+03 E0= -.73219981E+03  d E =-.405720-114
  in kB      -5.50098    -4.99527    -0.86458    -0.03727    -0.06536     0.03386
  largest force 27.4 meV/Å
point 16
DAV:  32    -0.732199312623E+03    0.20977E-05   -0.16965E-06  2560   0.190E-02
   1 F= -.73219931E+03 E0= -.73219931E+03  d E =-.139989-113
  in kB      -5.55801    -5.23325    -1.01898     0.10513    -0.07092     0.06370
  largest force 296.7 meV/Å
point 17
DAV:  15    -0.732200181355E+03   -0.84436E-06   -0.43908E-06  3512   0.193E-02
   1 F= -.73220018E+03 E0= -.73220018E+03  d E =-.207127-113
  in kB      -5.80563    -5.33232    -1.15292     0.00001     0.00871     0.00160
  largest force 34.8 meV/Å
point 18
DAV:  15    -0.732198949373E+03   -0.16511E-05   -0.11534E-05  5024   0.299E-02
   1 F= -.73219895E+03 E0= -.73219895E+03  d E =-.116774-112
  in kB      -5.51109    -5.02993    -0.79481     0.00217     0.00240    -0.00925
  largest force 370.5 meV/Å
point 19
DAV:  34    -0.732197909498E+03   -0.15351E-05   -0.13814E-05  4192   0.266E-02
   1 F= -.73219791E+03 E0= -.73219791E+03  d E =-.613270-111
  in kB      -5.47609    -4.96837    -0.66584    -0.02101     0.01910     0.01878
  largest force 55.4 meV/Å
point 20
DAV:  15    -0.732197916713E+03    0.80241E-06   -0.10523E-06  3136   0.141E-02
   1 F= -.73219792E+03 E0= -.73219792E+03  d E =-.202044E-25
  in kB      -5.39317    -4.88354    -0.58713    -0.02112     0.02001     0.01952
  largest force 63.1 meV/Å
point 21
DAV:  23    -0.732200711004E+03   -0.72167E-06   -0.12686E-06  2560   0.150E-02
   1 F= -.73220071E+03 E0= -.73220071E+03  d E =-.131400E-10
  in kB      -5.42014    -4.91710    -0.81939    -0.09355    -0.00403    -0.03174
  largest force 36.9 meV/Å
point 22
DAV:  20    -0.732201130381E+03   -0.20737E-05   -0.34744E-06  3032   0.189E-02
   1 F= -.73220113E+03 E0= -.73220113E+03  d E =-.141848-117
  in kB      -6.10148    -5.54979    -1.49474    -0.07985    -0.04622    -0.03606
  largest force 93.7 meV/Å
point 23
DAV:  19    -0.732201076430E+03    0.19064E-06   -0.29560E-06  3064   0.189E-02
   1 F= -.73220108E+03 E0= -.73220108E+03  d E =-.175887-115
  in kB      -5.45316    -4.89902    -0.80577    -0.11951    -0.01642    -0.03333
  largest force 35.2 meV/Å
point 24
DAV:  18    -0.732201128514E+03   -0.28124E-06   -0.50768E-06  2880   0.162E-02
   1 F= -.73220113E+03 E0= -.73220113E+03  d E =-.440702-113
  in kB      -5.47543    -4.88039    -0.80204    -0.16388    -0.02637    -0.01454
  largest force 15.9 meV/Å
```

The last point's cell, positions and forces are:

```
  volume of cell :     1329.20
      direct lattice vectors                 reciprocal lattice vectors
    10.423288111 -0.014005983 -0.020871268     0.095980078  0.017403243  0.008828213
    -1.930739990 10.645326258  0.005592644     0.000185506  0.093956037  0.029592745
    -0.417971935 -3.773163794 11.982296601     0.000167096 -0.000013540  0.083458020

 POSITION                                       TOTAL-FORCE (eV/Angst)
 -----------------------------------------------------------------------------------
      5.23528     -2.70490     11.29773        -0.001059     -0.000828      0.000797
      6.16322      5.89657     11.03709         0.000540      0.001274     -0.001094
      7.15021     -0.19608      2.22930         0.001336     -0.001775      0.002141
      5.42133      3.04150      2.86578         0.001547      0.000545      0.001175
      9.29572      2.54705      3.72219         0.001475     -0.003528      0.003184
      9.34789     -0.04938      6.10445         0.001437     -0.001473      0.001225
     -0.12229      3.42661      6.96087        -0.006810     -0.007782      0.001103
     -0.53381      7.60243      6.83181        -0.000483      0.001199     -0.002417
     -0.03339      6.46676     10.20406         0.000905     -0.000740      0.001524
      3.58985      5.49581      4.96938        -0.001903      0.004961      0.001544
      5.03754      7.47373      7.43609         0.001428     -0.002952      0.006088
      2.71838      5.05311      8.46333         0.000023     -0.000999      0.004030
      2.40474      0.43140      7.43516         0.005648      0.002069      0.000487
      6.39104     -0.09139      8.23133        -0.003413      0.001382     -0.005226
      4.58554      2.25046      9.99671        -0.004718      0.003834     -0.002618
      5.73690      6.52675      1.67666        -0.002172      0.000420     -0.000887
      8.11700      2.79431      9.67303        -0.000707     -0.000500     -0.002495
      7.44551      5.39891      4.68190         0.002474      0.002016     -0.004918
      9.74375     -1.80204      9.43235         0.000155     -0.000048      0.000570
      2.30707     -0.64523     11.69344        -0.001275      0.002428     -0.000313
      1.58557      5.79202      1.89367        -0.001963     -0.000582      0.001311
      1.01719      2.41568     10.41863        -0.000618     -0.000583      0.001245
      1.50858      9.54963      1.68453         0.001422      0.001642      0.000047
     -1.38712      8.17161      3.28185        -0.001036     -0.002057     -0.001049
      0.36911      0.46687      1.31302        -0.001298      0.002667     -0.003389
      4.61115     -1.17762      5.16695        -0.001009      0.003410      0.003567
      2.50094      1.65150      4.03427         0.004100     -0.001093      0.004300
      0.33047      5.53309      4.68004         0.000615      0.002986     -0.004293
      3.97991     -2.23198      8.45871         0.000387      0.002149     -0.001632
      0.50721      0.00838      4.06733         0.000476     -0.005882      0.006932
      3.81886      1.43370      1.38513        -0.004175      0.003521      0.007697
      8.01768      1.07089      0.32025        -0.001742     -0.003716     -0.003612
      8.42770      2.22917      5.99557         0.004237      0.007752     -0.004625
     -1.89939      6.73306      8.65496        -0.002259     -0.005221     -0.002391
      4.67191      5.11452      7.08859        -0.002573      0.008519     -0.009848
      6.59720      0.98651     10.40299         0.006496     -0.006260      0.008698
      7.19372      4.63966      2.32667         0.002270     -0.002982      0.001876
      0.32909      0.74512     11.97606        -0.000016     -0.001123      0.000161
     -0.74207      8.75214      0.81988         0.000170     -0.002818     -0.001072
      4.05013      1.06333      5.85045        -0.003541     -0.000566     -0.012067
      8.67693      3.70401      0.28885        -0.000562      0.006246     -0.001098
      5.86618      2.76181      6.56899         0.007341     -0.012288      0.006937
      7.13956      4.61127      8.02876         0.000258      0.008899     -0.001633
      3.26212      4.48622     11.75425        -0.000376      0.000146      0.000795
      5.80672      8.23424      4.36018        -0.001037     -0.002271     -0.000761
 -----------------------------------------------------------------------------------
    total drift:                               -0.001395     -0.000258      0.010621
```

The levels, in eV, are:

```
on the mesh  k = 0.5000 0.0000 0.5000  highest filled 1.0958  lowest empty 3.5047
on the mesh  k = 0.0000 0.5000 0.0000  highest filled 0.9267  lowest empty 3.3702
at an edge   k = 0.0000 0.0000 0.5000  highest filled 1.0906  lowest empty 3.3769
at an edge   k = 0.0000 0.3333 0.0000  highest filled 0.9328  lowest empty 3.3844
```

The gap is 3.3702 − 1.0958 = 2.2744 eV.

The stress that the unstrained cell keeps does work on any strain, which would favour one sign. So the strain energy is the energy less V₀ σ₀:ε, where ε is the whole strain of the relaxed cell. Together, the points are:

| misfit (%) | energy (meV/atom) | strain energy (meV/atom) | from the elastic tensor (meV/atom) | mean tension in the plane (GPa) | strain along the normal (%) | space group | gap (eV) |
| --- | --- | --- | --- | --- | --- | --- | --- |
| -2.0 | 1.63 | 1.66 | 1.70 | -0.476 | 2.55 | P1 | 2.359 |
| 0.0 | 0.00 | 0.00 | 0.00 | 0.000 | 0.00 | P1 | 2.325 |
| 2.0 | 1.66 | 1.62 | 1.70 | 0.432 | -2.17 | P1 | 2.274 |

The elastic tensor gives this plane a biaxial modulus M of 23.4 GPa, an energy of M e² per volume, and a strain along the normal of -1.20 e. The strain energies depart from that as the response stops being linear.

A strain can split a band edge or change which band it is, so the gap's slope is given for each side, from the unstrained point and the nearest other. For each 1% by which the misfit rises it is -17 meV when squeezed and -25 meV when stretched.

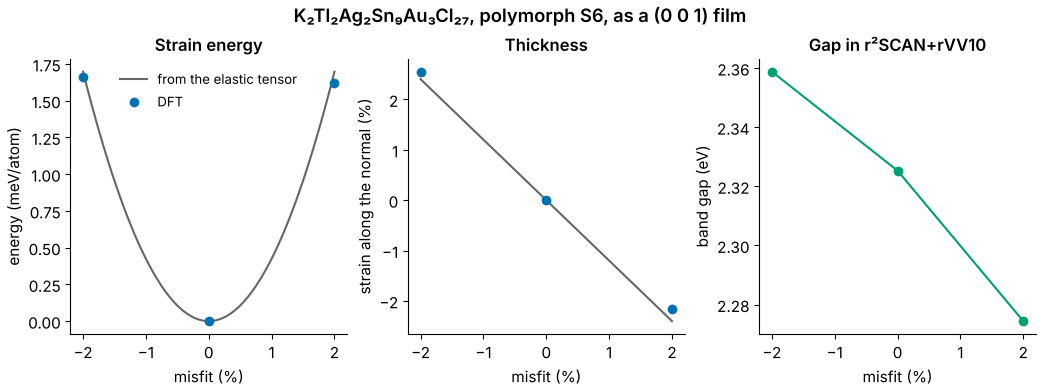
The strain energy of polymorph S6 when its (0 0 1) plane is stretched or squeezed equally in all directions (left), and its strain along the normal (middle) and its gap in DFT (right). The grey lines are what the elastic tensor predicts.

The gap's deformation potential should equal minus the bulk modulus times its slope with pressure, but the fits give +0.92 and +1.08 eV, so the points are too far apart to fix it more closely.

### Runs that are left out

The relaxation at 3 GPa is left out, since its atoms were still moving when it stopped, with a force of 82 meV/Å. Its last point was:

```
DAV:  26    -0.730948145519E+03    0.17712E-05   -0.53312E-06  2970   0.168E-02
   1 F= -.73094815E+03 E0= -.73094815E+03  d E =-.248856E-91
  in kB      28.80730    28.86666    28.84414    -0.01950    -0.00049     0.00606
```

The last point's cell, positions and forces are:

```
  volume of cell :     1139.17
      direct lattice vectors                 reciprocal lattice vectors
     9.939215661  0.049089742  0.062635023     0.100471261  0.017764762  0.008340370
    -1.778229861 10.037513616  0.041599384    -0.000683491  0.099378476  0.030572363
    -0.325510493 -3.505631780 11.388123841    -0.000550098 -0.000460724  0.087653227

 POSITION                                       TOTAL-FORCE (eV/Angst)
 -----------------------------------------------------------------------------------
      5.17094     -2.42942     10.56841        -0.004388      0.000133      0.008258
      6.09120      5.52978     10.67089         0.000349     -0.002301      0.007758
      6.59969      0.00996      2.25211         0.017843     -0.004799      0.002428
      5.06363      3.09976      2.70026         0.019698     -0.017960      0.009312
      8.87661      2.43379      3.58444         0.014751      0.004675     -0.011426
      9.09409     -0.19473      5.97194         0.017439      0.000423     -0.017395
      0.09619      3.22752      6.67487        -0.008955      0.008999      0.001869
     -0.40561      7.18188      6.35642        -0.000366      0.006116      0.000634
      0.19637      6.26217      9.82450        -0.000613     -0.000575     -0.011684
      3.53357      5.42531      4.72702         0.003900     -0.010455      0.006226
      5.11975      7.15783      7.29568        -0.006460     -0.008767      0.004180
      2.53578      4.95520      8.00812         0.001161     -0.002978      0.004941
      2.17983      0.47745      7.20970         0.001399      0.004918      0.004466
      6.06868     -0.02873      7.98585         0.007784      0.008860     -0.004674
      4.23504      2.43776      9.36322        -0.003952     -0.008967      0.002128
      5.51350      6.46407      1.55658        -0.025428     -0.013040      0.012019
      7.71418      2.43192      9.70083        -0.006557      0.013598      0.000230
      7.08599      5.17818      4.76548         0.006839      0.004163      0.000765
      9.39239     -1.47502      9.11573        -0.000896      0.003508     -0.005825
      2.58659     -0.44659     10.72911        -0.003027     -0.008704      0.009529
      2.09219      5.47629      1.75962        -0.008505      0.001191     -0.003601
      0.97436      2.67901      9.82025        -0.001908     -0.010021     -0.003846
      1.41872      9.00361      1.81415         0.002935     -0.001955      0.006369
     -1.29824      7.34556      2.98745        -0.015936      0.012304     -0.014215
      0.34140      0.43923      1.27963         0.024211      0.013609     -0.015688
      4.18861     -1.23329      4.89032        -0.003689      0.005845      0.008891
      2.21937      1.78803      3.83289         0.003504      0.002018      0.006904
      0.50242      5.09089      4.30788         0.001702     -0.000533      0.000743
      3.81809     -2.05178      7.92039        -0.001580     -0.000262     -0.000435
      0.82199     -0.37408      3.94819        -0.079990      0.006084      0.018072
      3.67383      1.38935      1.22841         0.034809     -0.018653     -0.036882
      7.75667      1.11421      0.40377        -0.001019      0.001681     -0.000099
      8.17544      2.05433      5.87657        -0.009233      0.002797      0.007395
     -1.70170      6.37114      8.23856         0.002848      0.001772      0.003091
      4.60181      4.86099      6.82516        -0.004410      0.006344     -0.007738
      5.81023      0.83497     10.28968         0.001157      0.000963     -0.001137
      6.91780      4.64450      2.37728         0.000887      0.002791      0.002018
      0.64822      0.87417     11.31311         0.003471      0.005243      0.002002
     -0.65331      8.13786      0.55713         0.003283     -0.001014      0.002985
      3.76977      1.04763      5.55408        -0.002221     -0.003108     -0.002438
      8.53905      3.64283      0.59424         0.005124     -0.003534      0.004694
      5.66439      2.49894      6.40120         0.002930      0.003008      0.002196
      6.99554      4.19159      7.98102         0.009856     -0.005543     -0.005616
      3.13110      4.50721     11.20767         0.000204      0.001399      0.000779
      5.49375      7.93679      4.29695         0.001049      0.000732      0.001814
 -----------------------------------------------------------------------------------
    total drift:                               -0.038484     -0.032240     -0.033120
```

### How far to trust it

These runs follow this polymorph alone, in its own cell and symmetry, so they would miss most transitions. These gaps are those of r²SCAN+rVV10, which are usually too small, so their changes mean more than their sizes.

Further known sources of error: the size of the finite steps or strains.

## Ideal strength of K2Tl2Ag2Sn9Au3Cl27, polymorph S6

The ideal strength is the highest stress that a perfect crystal bears before it gives way. A real one fails at its flaws far sooner, but the ideal strength sets the limit, and shows which bonds go first and whether shear or tension is the easier way to fail.

The settings and the unstrained structure are those of the elastic constants: VASP with plane waves up to 600 eV and r²SCAN+rVV10, in a cell of 45 atoms with a 2×2×2 k-mesh. There is no spin polarisation or spin–orbit coupling. A load is applied in steps, each to the last one's relaxed cell. One strain is imposed, and the other five and the atoms relax until those stresses match the unstrained cell's, to forces under 10 meV/Å, or 20 after eight points. A relaxation starts from a guess in the open learned potential PET-OMat, where that stays near the start. That guess could break a bond too soon, so where the stress falls by over 3% straight after its highest, the step is done again without it. A load ends once its stress has fallen by about 2% from its highest, or after twelve steps, or at a step that doesn't settle. So only the first peak is found, which may be a slip or a change of structure rather than a fracture. The first pull is across the most widely spaced planes. The shear slides the most widely spaced planes along their shortest repeat, in one sense only. The cell keeps whatever symmetry the load leaves it, so a weaker way of failing that breaks that symmetry, or needs a larger cell, would be missed. The numbers of k-points and of points in the Fourier grids stay as they were, so along a stretch the k-mesh gets finer and the grids coarser.

For each point the listings have VASP's last cycle, its energy in eV and its stress, and then the largest force. The stress is in kbar, in the order xx, yy, zz, xy, yz, zx, and is positive in compression. In the tables it is multiplied by −0.1 and resolved on the load. It is the true stress, and the strain is the engineering one. Normal stresses first have the finite basis's offset taken off, which is 0.078 GPa, with tension positive, times the unstrained volume over the cell's own. The unstrained cell keeps a stress of 0.013 0.005 0.006 0.002 0.001 -0.002 GPa, with tension positive and in the order xx, yy, zz, yz, xz, xy. Indices are the conventional cell's, and Cartesian directions refer to the frame that has x along a and y in the plane of a and b. The unstrained cell's last point was:

```
DAV:  14    -0.732275827219E+03   -0.14319E-07   -0.15126E-07  2368   0.537E-03
   1 F= -.73227583E+03 E0= -.73227583E+03  d E =-.186017E-11
  in kB      -0.91176    -0.83419    -0.84566     0.01815    -0.01680    -0.00501
```

Gaps are followed on the k-mesh alone, whose points are in the calculated cell's reciprocal vectors, so the true one may be smaller.

The levels, in eV, are:

```
on the mesh  k = 0.0000 0.0000 0.5000  highest filled 1.2007  lowest empty 3.5536
on the mesh  k = 0.0000 0.5000 0.0000  highest filled 1.0777  lowest empty 3.5260
```

The gap is 3.5260 − 1.2007 = 2.3253 eV.

### The pull across (0 0 1)

In Cartesian axes the pull is along (0.00, 0.00, 1.00). Each step adds a strain of 4% to the last cell.

Step 1:

```
point 1
DAV:  15    -0.731878967430E+03   -0.13455E-05   -0.10091E-06  3136   0.147E-02
   1 F= -.73187897E+03 E0= -.73187897E+03  d E =-.180257E-51
  in kB     -10.36509   -10.33765   -23.71380    -0.40707     0.73279     0.30318
  largest force 596.0 meV/Å
point 2
DAV:  17    -0.732182703449E+03   -0.33382E-06   -0.15967E-06  3160   0.170E-02
   1 F= -.73218270E+03 E0= -.73218270E+03  d E =-.447417E-24
  in kB      -1.22135    -1.40621    -5.75756    -0.01581     0.03048     0.20916
  largest force 122.5 meV/Å
point 3
DAV:  17    -0.732196054652E+03    0.64703E-06   -0.14836E-06  2976   0.162E-02
   1 F= -.73219605E+03 E0= -.73219605E+03  d E =-.789512E-20
  in kB      -0.75606    -0.42512    -5.41146     0.10809     0.07622     0.00501
  largest force 43.7 meV/Å
point 4
DAV:  27    -0.732202846584E+03   -0.20201E-05   -0.67484E-06  3632   0.245E-02
   1 F= -.73220285E+03 E0= -.73220285E+03  d E =-.273153E-21
  in kB      -0.81436    -0.85484    -5.55431    -0.04651    -0.07090    -0.13913
  largest force 51.6 meV/Å
point 5
DAV:  32    -0.732194322230E+03   -0.63799E-06   -0.18728E-05  4496   0.321E-02
   1 F= -.73219432E+03 E0= -.73219432E+03  d E =-.628479E-25
  in kB      -1.08026    -1.23068    -5.30087    -0.21097    -0.13356    -0.25813
  largest force 104.1 meV/Å
point 6
DAV:  65    -0.732201081136E+03    0.24944E-06   -0.17647E-06  2432   0.171E-02
   1 F= -.73220108E+03 E0= -.73220108E+03  d E =-.216284E-21
  in kB      -1.38737    -1.25237    -5.25610    -0.00733    -0.17489     0.04106
  largest force 80.9 meV/Å
point 7
DAV:  16    -0.732201171856E+03   -0.46737E-06   -0.52268E-06  3608   0.171E-02
   1 F= -.73220117E+03 E0= -.73220117E+03  d E =-.446412E-20
  in kB      -1.52816    -1.38022    -5.39851     0.00416    -0.17098     0.04346
  largest force 74.3 meV/Å
point 8
DAV:  40    -0.732208590330E+03   -0.14645E-05   -0.92285E-06  3480   0.220E-02
   1 F= -.73220859E+03 E0= -.73220859E+03  d E =-.432968E-34
  in kB      -0.69525    -0.62491    -4.74943    -0.00158    -0.00479    -0.00442
  largest force 57.0 meV/Å
point 9
DAV:  22    -0.732205477793E+03   -0.94240E-06   -0.94232E-06  4312   0.279E-02
   1 F= -.73220548E+03 E0= -.73220548E+03  d E =-.111312E-31
  in kB      -0.64429    -0.65736    -4.88415     0.02166     0.06461    -0.03019
  largest force 67.5 meV/Å
point 10
DAV:  22    -0.732198860692E+03    0.21448E-05   -0.59224E-06  3944   0.170E-02
   1 F= -.73219886E+03 E0= -.73219886E+03  d E =-.116172E-28
  in kB      -0.77293    -0.76035    -5.11605     0.03985     0.04526    -0.05021
  largest force 86.3 meV/Å
point 11
DAV:  19    -0.732204763796E+03   -0.16836E-05   -0.67641E-06  4120   0.265E-02
   1 F= -.73220476E+03 E0= -.73220476E+03  d E =-.611621E-26
  in kB      -1.04148    -0.90691    -5.25096     0.05783    -0.00151    -0.01447
  largest force 34.8 meV/Å
point 12
DAV:  19    -0.732205120045E+03    0.30578E-06   -0.17634E-06  2720   0.172E-02
   1 F= -.73220512E+03 E0= -.73220512E+03  d E =-.100818E-27
  in kB      -0.88706    -0.89531    -5.09279     0.04422     0.00583    -0.01877
  largest force 46.6 meV/Å
point 13
DAV:  15    -0.732205122376E+03    0.82130E-06   -0.10338E-06  3136   0.135E-02
   1 F= -.73220512E+03 E0= -.73220512E+03  d E =-.326414E-33
  in kB      -0.93249    -0.93492    -5.13770     0.04664     0.00545    -0.02032
  largest force 41.7 meV/Å
point 14
DAV:  20    -0.732209158034E+03   -0.38942E-06   -0.20700E-05  4792   0.369E-02
   1 F= -.73220916E+03 E0= -.73220916E+03  d E =-.378535E-35
  in kB      -0.86225    -0.79518    -4.88276     0.00247    -0.03495    -0.02104
  largest force 28.5 meV/Å
point 15
DAV:  27    -0.732208858403E+03   -0.16503E-05   -0.19330E-05  5072   0.291E-02
   1 F= -.73220886E+03 E0= -.73220886E+03  d E =-.790323E-28
  in kB      -0.96466    -0.88465    -5.00274     0.02147    -0.01421    -0.00921
  largest force 40.5 meV/Å
point 16
DAV:  19    -0.732209388812E+03   -0.34345E-06   -0.35455E-06  3288   0.191E-02
   1 F= -.73220939E+03 E0= -.73220939E+03  d E =-.118131E-26
  in kB      -0.87209    -0.78004    -4.88374     0.01488    -0.00987    -0.01386
  largest force 18.4 meV/Å
```

The last point's cell, positions and forces are:

```
  volume of cell :     1325.52
      direct lattice vectors                 reciprocal lattice vectors
    10.092533667  0.019016855  0.000311260     0.099049723  0.017607283  0.008020810
    -1.836105294 10.307374019  0.047484870    -0.000183352  0.096858892  0.027430121
    -0.389591443 -3.603303970 12.721073924    -0.000001739 -0.000361983  0.078507129

 POSITION                                       TOTAL-FORCE (eV/Angst)
 -----------------------------------------------------------------------------------
      5.21694     -2.50178     11.89693        -0.000173      0.000038     -0.000944
      6.29337      5.78326     11.80313        -0.000148     -0.000032      0.000023
      7.01711     -0.22425      2.16081         0.000019     -0.000366      0.000177
      5.11008      2.84714      3.08887         0.000284      0.000191      0.000224
      8.89941      2.39977      3.94392        -0.001794     -0.001122      0.001690
      9.08094     -0.16121      6.37337         0.000552      0.000672     -0.000787
     -0.03721      3.34731      7.13817        -0.000992      0.000636     -0.000899
     -0.48926      7.39720      7.43070        -0.000103     -0.000180      0.001065
     -0.01211      6.31696     10.87745        -0.000001     -0.000457      0.000298
      3.38683      5.29321      5.45471         0.000717     -0.000517      0.000806
      4.96535      7.36384      7.75171         0.000729     -0.000356      0.000417
      2.68535      4.99128      9.04682         0.000574     -0.000019      0.000198
      2.26626      0.54934      8.07623        -0.000147     -0.000551      0.000356
      6.22080      0.00522      8.87057        -0.000178     -0.000694     -0.000940
      4.64630      2.42492     10.71194         0.000583     -0.000203      0.001031
      5.28412      6.29548      1.91840        -0.000490      0.000474      0.001059
      8.18221      2.72381     10.06480         0.001071     -0.000227      0.000430
      7.08234      5.21406      4.85897         0.000336      0.000291      0.000589
      9.40715     -1.56352     10.04456         0.000179     -0.001587      0.001214
      2.35343     -0.53938     12.39909        -0.000215     -0.001558     -0.000282
      1.71638      5.34308      2.29620         0.000908     -0.002523      0.001028
      1.07814      2.64411     11.58969         0.000326     -0.000226      0.001904
      1.59583      9.20992      1.90243         0.000021     -0.000410     -0.000503
     -1.45194      7.82079      3.25655        -0.000353      0.000615      0.000118
      0.51531      0.57642      1.39170         0.001060     -0.000578     -0.000423
      4.21435     -1.21396      5.64529         0.000004     -0.000314      0.000499
      2.24806      1.64053      4.52582         0.000522      0.000363      0.000187
      0.22235      5.60478      4.97591        -0.000108      0.001936     -0.000727
      3.85634     -2.08790      9.07642        -0.001135     -0.001193     -0.001478
      0.42285     -0.11993      4.15989        -0.013204      0.007971     -0.010022
      3.88488      1.35612      1.30909         0.003141      0.000006     -0.000603
      7.94524      1.11502      0.32124        -0.000404      0.000425      0.000184
      8.19053      2.12074      6.27140         0.002115      0.001777     -0.001574
     -1.86516      6.57820      9.28312         0.001206     -0.001287      0.001521
      4.54130      4.99701      7.55513        -0.000210     -0.000266      0.000855
      6.61262      1.08016     11.00852         0.000336     -0.000306      0.002457
      6.82415      4.48034      2.49402        -0.000094     -0.000564     -0.000629
      0.80734      4.40495      0.26736         0.001464      0.000088      0.000016
     -0.61798      8.49837      0.84035        -0.000001      0.000818     -0.001470
      3.77056      1.06575      6.31717        -0.000267      0.000432     -0.000155
      8.34716      3.78936      0.41763         0.000184      0.000597      0.001205
      5.69778      2.63896      7.01223        -0.000592     -0.001958     -0.000420
      6.96399      4.45270      8.52596        -0.000148     -0.001870      0.001096
      3.35162      4.58678     12.51838         0.002987      0.000843     -0.000433
      5.36792      7.99347      4.59433         0.001438      0.001189      0.001637
 -----------------------------------------------------------------------------------
    total drift:                               -0.001379     -0.003330     -0.003229
```

The levels, in eV, are:

```
on the mesh  k = 0.5000 0.0000 0.5000  highest filled 1.0145  lowest empty 3.5698
on the mesh  k = 0.0000 0.5000 0.0000  highest filled 0.9612  lowest empty 3.4169
```

The gap is 3.4169 − 1.0145 = 2.4024 eV.

Step 2:

```
point 1
DAV:  14    -0.731685902513E+03    0.13524E-05   -0.14203E-06  3112   0.182E-02
   1 F= -.73168590E+03 E0= -.73168590E+03  d E =-.376429E-43
  in kB     -10.25717    -9.89445   -26.99362    -0.37687     0.43574     0.14829
  largest force 582.3 meV/Å
point 2
DAV:  20    -0.731995475513E+03    0.12446E-05   -0.37821E-06  3232   0.270E-02
   1 F= -.73199548E+03 E0= -.73199548E+03  d E =-.109416E-31
  in kB      -0.79480    -0.72514    -8.38649     0.01913     0.05967     0.08664
  largest force 118.9 meV/Å
point 3
DAV:  18    -0.732010104836E+03    0.99752E-06   -0.36637E-06  2992   0.226E-02
   1 F= -.73201010E+03 E0= -.73201010E+03  d E =-.503399E-35
  in kB      -0.83501    -0.65926    -8.99769     0.00827     0.10443    -0.11555
  largest force 53.4 meV/Å
point 4
DAV:  55    -0.732017410152E+03   -0.12198E-05   -0.12740E-05  2560   0.525E-02
   1 F= -.73201741E+03 E0= -.73201741E+03  d E =-.469484E-41
  in kB       2.40018     2.77509    -5.63324    -0.07841    -0.22975    -0.10391
  largest force 68.1 meV/Å
point 5
DAV:  14    -0.732015635948E+03   -0.50960E-06   -0.20840E-05  5904   0.388E-02
   1 F= -.73201564E+03 E0= -.73201564E+03  d E =-.569615E-21
  in kB      -1.25855    -0.86080    -9.33613    -0.02740    -0.09464    -0.05135
  largest force 47.3 meV/Å
point 6
DAV:  15    -0.732021367514E+03    0.11492E-05   -0.10012E-05  4144   0.294E-02
   1 F= -.73202137E+03 E0= -.73202137E+03  d E =-.237893E-40
  in kB      -0.93228    -0.77986    -8.62809     0.04040     0.04479    -0.05235
  largest force 13.2 meV/Å
point 7
DAV:  16    -0.732025014365E+03   -0.79515E-06   -0.85058E-06  4392   0.249E-02
   1 F= -.73202501E+03 E0= -.73202501E+03  d E =-.122981E-35
  in kB      -0.82299    -0.78789    -8.25329     0.08447     0.08410    -0.00360
  largest force 25.3 meV/Å
point 8
DAV:  17    -0.732027220002E+03   -0.15531E-05   -0.11284E-05  4528   0.306E-02
   1 F= -.73202722E+03 E0= -.73202722E+03  d E =-.528987E-30
  in kB      -0.96661    -1.01349    -8.21488     0.08222     0.00804     0.03482
  largest force 46.6 meV/Å
point 9
DAV:  16    -0.732027154971E+03   -0.93392E-06   -0.15373E-05  5592   0.303E-02
   1 F= -.73202715E+03 E0= -.73202715E+03  d E =-.128975E-28
  in kB      -0.81807    -0.74395    -8.30953     0.02699    -0.01811    -0.01007
  largest force 13.0 meV/Å
point 10
DAV:  17    -0.732028219109E+03   -0.23369E-06   -0.83271E-06  3520   0.203E-02
   1 F= -.73202822E+03 E0= -.73202822E+03  d E =-.276601E-25
  in kB      -0.91973    -0.80088    -8.38794    -0.02903    -0.08075    -0.02964
  largest force 21.7 meV/Å
point 11
DAV:  23    -0.732028281796E+03    0.14636E-05   -0.98439E-06  3640   0.210E-02
   1 F= -.73202828E+03 E0= -.73202828E+03  d E =-.267400E-24
  in kB      -0.94131    -0.85310    -8.36728     0.00176    -0.04395    -0.00824
  largest force 73.2 meV/Å
point 12
DAV:  21    -0.732028388938E+03    0.19741E-05   -0.12029E-06  2416   0.133E-02
   1 F= -.73202839E+03 E0= -.73202839E+03  d E =-.817553E-23
  in kB      -0.64455    -0.59884    -8.06627     0.00444    -0.01270    -0.00218
  largest force 126.3 meV/Å
point 13
DAV:  11    -0.732027735492E+03   -0.21059E-06   -0.77566E-06  3496   0.243E-02
   1 F= -.73202774E+03 E0= -.73202774E+03  d E =-.163063E-22
  in kB      -0.76436    -0.79349    -7.97281     0.07776     0.07821     0.06545
  largest force 53.9 meV/Å
point 14
DAV:  12    -0.732028403226E+03    0.57559E-06   -0.23730E-06  2880   0.188E-02
   1 F= -.73202840E+03 E0= -.73202840E+03  d E =-.636772E-22
  in kB      -0.90951    -0.85255    -8.28233     0.01283    -0.02351    -0.00198
  largest force 9.7 meV/Å
```

The last point's cell, positions and forces are:

```
  volume of cell :     1350.04
      direct lattice vectors                 reciprocal lattice vectors
     9.942605775  0.050732103 -0.013028649     0.100498859  0.017359280  0.007767792
    -1.776639977 10.241152762  0.099288101    -0.000462574  0.097313689  0.025922688
    -0.412995119 -3.521975384 13.214114717     0.000102564 -0.000714079  0.075489536

 POSITION                                       TOTAL-FORCE (eV/Angst)
 -----------------------------------------------------------------------------------
      5.09332     -2.43423     12.34739        -0.001341      0.000062      0.002384
      6.27185      5.84463     12.34324        -0.000595      0.001971      0.000577
      6.93354     -0.23581      2.12778         0.000043     -0.001440      0.000163
      4.97752      2.81699      3.17624        -0.001460     -0.000156     -0.002984
      8.65552      2.30345      4.03259         0.000821     -0.000878     -0.004684
      8.97117     -0.10540      6.56638        -0.000209      0.001106      0.001063
     -0.01238      3.44360      7.16715         0.001245      0.002249     -0.001979
     -0.52168      7.34874      7.93544         0.000031      0.001513      0.000499
     -0.00612      6.28732     11.38213         0.001057     -0.000117      0.001374
      3.35466      5.29091      5.74879        -0.000216      0.000074     -0.001026
      4.99954      7.38993      7.97133         0.001747      0.000649     -0.000152
      2.68023      5.06920      9.37935         0.000229      0.001448      0.000791
      2.17890      0.62513      8.38440        -0.000601     -0.000074      0.001653
      6.05964      0.04333      9.28402        -0.000872     -0.002030     -0.002028
      4.81931      2.68233     11.10915         0.004393     -0.001279      0.000050
      5.07788      6.28591      2.08253        -0.002123     -0.000085      0.000427
      8.30683      2.58681     10.16994         0.000598     -0.002360     -0.000783
      6.99785      5.18588      4.89486         0.000214      0.001231      0.000463
      9.19849     -1.51877     10.47372         0.000905     -0.001735      0.000903
      2.35335     -0.39468     12.95840        -0.002082      0.001901     -0.001156
      1.63991      5.04046      2.62018         0.001457     -0.005112      0.003461
      0.96214      2.77629     12.44760        -0.002707     -0.001201      0.006390
      1.64886      9.11804      2.03114        -0.000641     -0.001562     -0.000459
     -1.48244      7.86197      3.36835        -0.000377     -0.000129     -0.000065
      0.57845      0.68716      1.42303         0.001625      0.001980      0.001339
      4.08319     -1.20739      5.96197         0.001341     -0.000484      0.000566
      2.19595      1.64179      4.77301        -0.001472     -0.001807     -0.002359
      0.24946      5.94401      5.25621        -0.000574      0.001346      0.000644
      3.72997     -2.00807      9.50538         0.000089      0.000415     -0.000128
      0.32451     -0.03027      4.21614        -0.003018      0.004592     -0.003292
      3.84974      1.33068      1.32600         0.006370     -0.002451     -0.002329
      7.82378      1.15410      0.30798        -0.003154     -0.003262     -0.001560
      8.07381      2.16476      6.40894        -0.003958     -0.001917      0.004675
     -1.87865      6.50766      9.79803         0.002778      0.002797     -0.001751
      4.51068      5.03180      7.86002         0.001567      0.000504      0.001563
      6.67558      1.16411     11.33957        -0.005968      0.006916      0.003098
      6.64683      4.46825      2.53951         0.001474     -0.002532      0.000868
      0.78237      4.31251      0.49310         0.002247      0.005006     -0.002223
     -0.58642      8.50324      0.94647        -0.000784     -0.001560     -0.000874
      3.67194      1.09835      6.60154         0.002644      0.000481     -0.002187
      8.13695      3.83692      0.42461        -0.002460     -0.000590      0.002005
      5.62834      2.66031      7.27681         0.000982     -0.001225     -0.001368
      6.88559      4.40629      8.89575        -0.000475     -0.001675      0.000860
      3.34687      4.64026     13.03527         0.002073     -0.001759     -0.004755
      5.27234      7.98825      4.77279        -0.000843      0.001178      0.002329
 -----------------------------------------------------------------------------------
    total drift:                               -0.009844      0.004352     -0.000772
```

The levels, in eV, are:

```
on the mesh  k = 0.0000 0.5000 0.5000  highest filled 0.8451  lowest empty 3.2888
on the mesh  k = 0.0000 0.5000 0.0000  highest filled 0.8183  lowest empty 3.2713
```

The gap is 3.2713 − 0.8451 = 2.4262 eV.

Step 3:

```
point 1
DAV:  15    -0.731394493513E+03   -0.57431E-06   -0.10622E-06  3112   0.140E-02
   1 F= -.73139449E+03 E0= -.73139449E+03  d E =-.197945E-32
  in kB     -10.06956    -9.44396   -29.59168    -0.26586     0.16702    -0.09183
  largest force 635.0 meV/Å
point 2
DAV:  37    -0.731703433150E+03    0.46733E-06   -0.16287E-06  2560   0.167E-02
   1 F= -.73170343E+03 E0= -.73170343E+03  d E =-.310417E-15
  in kB      -0.79769    -0.70143   -10.91283     0.01843     0.04522    -0.01712
  largest force 129.2 meV/Å
point 3
DAV:  20    -0.731713665545E+03    0.17008E-05   -0.16521E-05  4944   0.314E-02
   1 F= -.73171367E+03 E0= -.73171367E+03  d E =-.286796E-15
  in kB      -0.70581    -0.74286   -12.36056     0.18697     0.04917     0.09359
  largest force 58.6 meV/Å
point 4
DAV:  32    -0.731713692810E+03    0.14628E-05   -0.13118E-06  2920   0.161E-02
   1 F= -.73171369E+03 E0= -.73171369E+03  d E =-.124453E-19
  in kB      -0.68006    -0.35103   -12.46025     0.07433    -0.09808    -0.21688
  largest force 82.4 meV/Å
point 5
DAV:  20    -0.731720200956E+03   -0.70083E-06   -0.44420E-06  3536   0.217E-02
   1 F= -.73172020E+03 E0= -.73172020E+03  d E =-.144663E-17
  in kB      -0.90629    -0.77814   -11.83037     0.03304    -0.08683    -0.10115
  largest force 52.8 meV/Å
point 6
DAV:  15    -0.731720206682E+03   -0.84030E-06   -0.16811E-06  3136   0.193E-02
   1 F= -.73172021E+03 E0= -.73172021E+03  d E =-.364507E-23
  in kB      -1.16001    -1.01914   -12.02814     0.00979    -0.07469    -0.08570
  largest force 39.0 meV/Å
point 7
DAV:  33    -0.731726412529E+03    0.18183E-07   -0.20050E-05  5232   0.313E-02
   1 F= -.73172641E+03 E0= -.73172641E+03  d E =-.234888E-18
  in kB      -0.54529    -0.48885   -11.16229     0.04071    -0.07816    -0.07430
  largest force 50.7 meV/Å
point 8
DAV:  19    -0.731731448647E+03    0.59226E-06   -0.37775E-06  3240   0.189E-02
   1 F= -.73173145E+03 E0= -.73173145E+03  d E =-.100067E-16
  in kB      -0.73764    -0.86391   -10.88347     0.05712    -0.06498    -0.02026
  largest force 50.8 meV/Å
point 9
DAV:  16    -0.731742080289E+03    0.12481E-06   -0.48525E-06  3248   0.236E-02
   1 F= -.73174208E+03 E0= -.73174208E+03  d E =-.664909E-18
  in kB      -0.95393    -0.91156   -10.99098     0.01436    -0.03365     0.04191
  largest force 46.1 meV/Å
point 10
DAV:  15    -0.731753463858E+03   -0.10938E-05   -0.13512E-05  3976   0.299E-02
   1 F= -.73175346E+03 E0= -.73175346E+03  d E =-.303039E-18
  in kB      -1.14062    -0.87085   -11.26771    -0.03150    -0.03654     0.01095
  largest force 47.4 meV/Å
point 11
DAV:  15    -0.731761733945E+03    0.31927E-07   -0.80792E-06  3800   0.265E-02
   1 F= -.73176173E+03 E0= -.73176173E+03  d E =-.570281E-18
  in kB      -1.10185    -0.81846   -11.15177    -0.07484    -0.00425    -0.04809
  largest force 36.2 meV/Å
point 12
DAV:  16    -0.731771751161E+03   -0.58000E-06   -0.57290E-06  3392   0.250E-02
   1 F= -.73177175E+03 E0= -.73177175E+03  d E =-.169651E-17
  in kB      -0.90511    -0.76695   -10.73596    -0.05580     0.06775    -0.13384
  largest force 33.6 meV/Å
point 13
DAV:  18    -0.731781654840E+03   -0.31815E-06   -0.36323E-06  3096   0.220E-02
   1 F= -.73178165E+03 E0= -.73178165E+03  d E =-.737656E-18
  in kB      -0.90978    -0.81565   -10.41473    -0.01554     0.06958    -0.09799
  largest force 31.6 meV/Å
point 14
DAV:  22    -0.731791420396E+03    0.21626E-06   -0.28588E-06  2856   0.161E-02
   1 F= -.73179142E+03 E0= -.73179142E+03  d E =-.227069E-18
  in kB      -0.80344    -0.82181   -10.09101     0.08872    -0.00015    -0.05752
  largest force 37.0 meV/Å
point 15
DAV:  13    -0.731791428865E+03   -0.12465E-05   -0.19958E-06  3192   0.178E-02
   1 F= -.73179143E+03 E0= -.73179143E+03  d E =-.155881E-21
  in kB      -0.81485    -0.83041   -10.10329     0.08975    -0.00078    -0.06145
  largest force 37.2 meV/Å
point 16
DAV:  21    -0.731797694740E+03   -0.66965E-06   -0.16570E-05  4912   0.338E-02
   1 F= -.73179769E+03 E0= -.73179769E+03  d E =-.647814E-35
  in kB      -0.83463    -0.76867   -10.24662     0.02614    -0.04609    -0.06687
  largest force 18.7 meV/Å
point 17
DAV:  54    -0.731795689861E+03   -0.21364E-06   -0.32447E-06  2584   0.210E-02
   1 F= -.73179569E+03 E0= -.73179569E+03  d E =-.156471E-21
  in kB      -1.26193    -1.03715   -10.86366    -0.21920    -0.15744    -0.11359
  largest force 112.9 meV/Å
point 18
DAV:  16    -0.731797696669E+03   -0.87311E-07   -0.16958E-06  3136   0.185E-02
   1 F= -.73179770E+03 E0= -.73179770E+03  d E =-.300106E-23
  in kB      -0.84156    -0.77139   -10.24952     0.02820    -0.04608    -0.07067
  largest force 16.4 meV/Å
point 19
DAV:  13    -0.731800665220E+03    0.13530E-05   -0.10945E-05  4312   0.344E-02
   1 F= -.73180067E+03 E0= -.73180067E+03  d E =-.127583E-43
  in kB      -0.89992    -0.84072   -10.20337     0.01746    -0.01313    -0.06411
  largest force 12.5 meV/Å
point 20
DAV:  20    -0.731803110165E+03   -0.84387E-07   -0.36305E-06  3064   0.178E-02
   1 F= -.73180311E+03 E0= -.73180311E+03  d E =-.588726E-36
  in kB      -1.03215    -0.98118   -10.19386     0.02943     0.04073    -0.01083
  largest force 23.4 meV/Å
point 21
DAV:  39    -0.731794801561E+03    0.15952E-05   -0.19374E-06  2368   0.152E-02
   1 F= -.73179480E+03 E0= -.73179480E+03  d E =-.213746E-23
  in kB      -1.30114    -1.13460   -10.30291     0.04270     0.00437     0.12563
  largest force 88.5 meV/Å
point 22
DAV:  44    -0.731803114622E+03    0.17302E-07   -0.25494E-06  2840   0.237E-02
   1 F= -.73180311E+03 E0= -.73180311E+03  d E =-.118249E-18
  in kB      -0.93365    -0.86909   -10.09362     0.03286     0.03277    -0.03479
  largest force 27.3 meV/Å
```

The last point's cell, positions and forces are:

```
  volume of cell :     1367.77
      direct lattice vectors                 reciprocal lattice vectors
     9.793858271  0.122616416 -0.163858422     0.102047087  0.016899732  0.009196322
    -1.677372130 10.117996305  0.019520724    -0.000800374  0.098650982  0.025982684
    -0.640286243 -3.636638852 13.787857019     0.001213887  0.000061172  0.072600092

 POSITION                                       TOTAL-FORCE (eV/Angst)
 -----------------------------------------------------------------------------------
      4.66040     -2.62654     12.93107         0.007256      0.008460      0.008488
      6.00941      5.65199     12.59830        -0.000440     -0.001456     -0.000644
      6.90747     -0.29388      1.97264         0.003323     -0.001070      0.001222
      4.90290      2.73749      3.21918         0.011079      0.000107     -0.002701
      8.50773      2.38398      3.89334         0.001573      0.002387      0.002179
      8.75578     -0.05690      6.38195        -0.002530      0.000384     -0.008837
     -0.17515      3.44670      7.28851        -0.004329      0.003954      0.004713
     -0.29918      7.07108      8.54459         0.001864     -0.002163      0.013394
     -0.02048      5.88356     11.94686        -0.006628      0.001049      0.002486
      3.25115      5.24077      5.97989         0.006076      0.005069     -0.000191
      5.48888      7.31777      7.69345        -0.001043     -0.005400      0.005500
      2.94110      5.52927      9.67355         0.008036     -0.000369     -0.002026
      1.85074      0.68395      8.51788         0.003222     -0.003892     -0.002182
      5.60057     -0.56372      9.88976         0.003784      0.001255      0.005241
      4.61884      2.48869     11.22250        -0.003646     -0.001326      0.000492
      4.82750      6.14452      1.93415         0.001451      0.004942      0.000562
      8.00892      2.07115     10.07784        -0.019558     -0.004065     -0.003755
      6.83774      5.21179      4.72273        -0.003507     -0.001942     -0.003959
     -0.67354     -1.75494     11.04702        -0.001845     -0.007561      0.004874
      2.84123      3.20759      0.07504        -0.007325      0.001084      0.010227
      1.37512      5.21700      2.73847        -0.011790      0.005996     -0.015607
      0.59006      2.47545     12.93722         0.000470     -0.013854     -0.001461
      1.73996      8.81446      1.98972         0.003385      0.004848     -0.001771
     -1.47696      7.79091      3.41479         0.001796      0.004198      0.000958
      0.63259      0.65128      1.40228         0.002934     -0.005142      0.002890
      3.79321     -1.25887      6.12703        -0.000127      0.006633      0.001793
      2.14240      1.71575      4.94842         0.004461      0.000150      0.007643
      0.17245      6.07395      5.56422        -0.007066      0.011914     -0.000828
      2.67594     -1.30285     10.80982         0.005470     -0.003135     -0.008743
      0.36574      0.04898      4.21413        -0.007455     -0.014367      0.009166
      3.85691      1.14448      1.44284        -0.005664      0.008457     -0.011047
      7.67144      1.13110      0.14145        -0.001743     -0.000881     -0.000458
      7.83014      2.20565      6.25443        -0.008760      0.007350     -0.009152
     -1.77643      6.16177     10.25204         0.010956      0.011419      0.005685
      4.56564      5.12390      8.01409        -0.008924      0.004637      0.003895
      6.42535      0.92116     11.59053        -0.001922     -0.015002     -0.009653
      6.47995      4.40525      2.40211         0.000640     -0.001156     -0.002586
      0.69872      4.25154      0.63617         0.014048     -0.000736      0.003599
     -0.55708      8.28447      0.99790         0.001824      0.000714      0.001578
      3.49533      1.03589      6.83781        -0.010001     -0.004313      0.006024
      7.91120      3.81419      0.22096        -0.009549     -0.003235     -0.000967
      5.46249      2.63481      7.38640         0.016121      0.007005     -0.020844
      6.78597      4.19632      9.14317         0.011712     -0.014349      0.009216
      3.07693      4.34429     13.29615         0.003400      0.001459     -0.003901
      4.99010      7.88537      4.62421        -0.001028      0.001942     -0.000512
 -----------------------------------------------------------------------------------
    total drift:                               -0.018491     -0.019397     -0.003963
```

The levels, in eV, are:

```
on the mesh  k = 0.0000 0.0000 0.5000  highest filled 0.7556  lowest empty 3.1834
on the mesh  k = 0.0000 0.5000 0.5000  highest filled 0.7527  lowest empty 3.0872
```

The gap is 3.0872 − 0.7556 = 2.3316 eV.

Step 4:

```
point 1
DAV:  15    -0.731106255266E+03    0.18509E-05   -0.16761E-06  3112   0.181E-02
   1 F= -.73110626E+03 E0= -.73110626E+03  d E =-.459003E-21
  in kB     -10.11659    -9.53798   -30.79688    -0.23489    -0.00977     0.16703
  largest force 641.8 meV/Å
point 2
DAV:  20    -0.731415347462E+03   -0.18803E-05   -0.19914E-05  4472   0.322E-02
   1 F= -.73141535E+03 E0= -.73141535E+03  d E =-.133636E-13
  in kB      -0.42778    -0.79942   -12.74180    -0.02756     0.02752    -0.01887
  largest force 132.6 meV/Å
point 3
DAV:  19    -0.731416002620E+03   -0.37771E-06   -0.51236E-06  3288   0.266E-02
   1 F= -.73141600E+03 E0= -.73141600E+03  d E =-.145429-113
  in kB      -0.79733    -0.41118   -13.83208     0.07256    -0.16938     0.11570
  largest force 183.0 meV/Å
point 4
DAV:  17    -0.731424020561E+03   -0.17426E-05   -0.56568E-06  3936   0.277E-02
   1 F= -.73142402E+03 E0= -.73142402E+03  d E =-.862776E-11
  in kB      -1.02301    -0.87918   -14.57406     0.10141     0.06828    -0.09272
  largest force 70.2 meV/Å
point 5
DAV:  18    -0.731429156970E+03   -0.72453E-06   -0.87728E-06  4160   0.286E-02
   1 F= -.73142916E+03 E0= -.73142916E+03  d E =-.708216-121
  in kB      -0.34839    -0.25495   -13.49814     0.03577    -0.11504     0.01514
  largest force 870.4 meV/Å
point 6
DAV:  19    -0.731413016072E+03    0.11944E-05   -0.10270E-05  4184   0.264E-02
   1 F= -.73141302E+03 E0= -.73141302E+03  d E =-.214719-107
  in kB      -0.77724    -0.87106   -12.08522     0.10394    -0.12850     0.40105
  largest force 316.6 meV/Å
point 7
DAV:  27    -0.731380305946E+03    0.10187E-05   -0.22780E-06  2784   0.215E-02
   1 F= -.73138031E+03 E0= -.73138031E+03  d E =-.991051-123
  in kB      -2.17754    -1.18752   -14.34798     0.09761    -0.11485    -0.45153
  largest force 260.0 meV/Å
point 8
DAV:  15    -0.731412957118E+03    0.17346E-05   -0.85591E-07  3136   0.122E-02
   1 F= -.73141296E+03 E0= -.73141296E+03  d E =-.190611E-33
  in kB      -0.55015    -0.62891   -11.82505     0.10079    -0.12843     0.41897
  largest force 192.6 meV/Å
point 9
DAV:  46    -0.731431124262E+03    0.20313E-05   -0.21633E-06  2416   0.173E-02
   1 F= -.73143112E+03 E0= -.73143112E+03  d E =-.371028-124
  in kB      -0.93405    -0.81913   -13.34038     0.14031     0.01006     0.01113
  largest force 35.1 meV/Å
point 10
DAV:  15    -0.731432984075E+03   -0.12992E-05   -0.60147E-06  3728   0.237E-02
   1 F= -.73143298E+03 E0= -.73143298E+03  d E =-.128319-123
  in kB      -0.97565    -0.83539   -13.50983     0.08322    -0.00765    -0.07890
  largest force 73.1 meV/Å
point 11
DAV:  45    -0.731432313006E+03   -0.62528E-06   -0.27804E-06  3224   0.191E-02
   1 F= -.73143231E+03 E0= -.73143231E+03  d E =-.172042-117
  in kB      -0.94875    -0.86803   -13.49344     0.02587    -0.01420    -0.02243
  largest force 207.9 meV/Å
point 12
DAV:  20    -0.731431356491E+03   -0.66331E-06   -0.12151E-05  4112   0.318E-02
   1 F= -.73143136E+03 E0= -.73143136E+03  d E =-.739104-119
  in kB      -0.71905    -0.70172   -13.43104    -0.04494    -0.05158    -0.00131
  largest force 92.5 meV/Å
point 13
DAV:  17    -0.731432316403E+03   -0.53002E-06   -0.38411E-06  3232   0.174E-02
   1 F= -.73143232E+03 E0= -.73143232E+03  d E =-.149092-114
  in kB      -0.82264    -0.72769   -13.26690     0.10875     0.00449     0.01200
  largest force 60.5 meV/Å
point 14
DAV:  18    -0.731433674096E+03   -0.17838E-05   -0.23278E-06  3048   0.176E-02
   1 F= -.73143367E+03 E0= -.73143367E+03  d E =-.198383-116
  in kB      -0.77398    -0.59499   -13.15193     0.05597     0.05136    -0.01697
  largest force 190.0 meV/Å
point 15
DAV:  26    -0.731430727334E+03    0.52340E-06   -0.13956E-05  4360   0.286E-02
   1 F= -.73143073E+03 E0= -.73143073E+03  d E =-.639152-118
  in kB      -0.91925    -0.75590   -13.35492    -0.07184     0.09231    -0.07880
  largest force 41.0 meV/Å
point 16
DAV:  14    -0.731430733890E+03    0.17214E-05   -0.15166E-06  3136   0.175E-02
   1 F= -.73143073E+03 E0= -.73143073E+03  d E =-.478725E-35
  in kB      -0.89697    -0.72956   -13.33201    -0.07219     0.08863    -0.07751
  largest force 40.3 meV/Å
point 17
DAV:  36    -0.731435071414E+03   -0.85142E-06   -0.48911E-06  3464   0.237E-02
   1 F= -.73143507E+03 E0= -.73143507E+03  d E =-.135826E-11
  in kB      -0.78498    -0.74385   -13.19000     0.11554    -0.04643    -0.04169
  largest force 27.2 meV/Å
point 18
DAV:  33    -0.731435608872E+03   -0.11626E-05   -0.32670E-06  2776   0.192E-02
   1 F= -.73143561E+03 E0= -.73143561E+03  d E =-.838341E-11
  in kB      -0.95578    -0.83065   -13.18580     0.03818     0.02002    -0.00710
  largest force 85.0 meV/Å
point 19
DAV:  58    -0.731430653720E+03   -0.27233E-06   -0.43571E-06  3536   0.193E-02
   1 F= -.73143065E+03 E0= -.73143065E+03  d E =-.362706-120
  in kB      -0.89097    -0.68414   -13.19677    -0.12807     0.08443    -0.01600
  largest force 71.6 meV/Å
point 20
DAV:  61    -0.731431216410E+03   -0.13418E-05   -0.10586E-05  3960   0.221E-02
   1 F= -.73143122E+03 E0= -.73143122E+03  d E =-.305564-120
  in kB      -0.96705    -0.76773   -13.32610    -0.04630     0.06094    -0.02870
  largest force 65.7 meV/Å
```

The last point's cell, positions and forces are:

```
  volume of cell :     1391.91
      direct lattice vectors                 reciprocal lattice vectors
     9.672857787  0.212499889 -0.154293796     0.103166927  0.016089392  0.008671802
    -1.562766095 10.010705585  0.018405564    -0.001788970  0.099567862  0.024976449
    -0.642475069 -3.608196983 14.337950637     0.001112498  0.000045327  0.069806231

 POSITION                                       TOTAL-FORCE (eV/Angst)
 -----------------------------------------------------------------------------------
      4.59870     -2.63604     13.43119        -0.007166      0.003061      0.012546
      6.09943      5.57787     13.15464        -0.006470     -0.002906      0.006324
      6.86938     -0.26750      1.95781         0.005130      0.005167      0.000167
      4.85885      2.71698      3.25073        -0.005795      0.000699      0.007432
      8.43834      2.38490      4.02294         0.008108      0.004016      0.010371
      8.65570      0.04881      6.58484         0.021104     -0.000607     -0.008535
     -0.18609      3.44146      7.47877        -0.016598      0.002583      0.009286
     -0.22533      6.95754      8.96571        -0.005650      0.002532     -0.004840
      0.06911      5.79211     12.37795         0.006546      0.000515      0.002691
      3.32531      5.24498      6.27011         0.005352     -0.010345      0.005402
      5.57851      7.34759      7.90799         0.000919     -0.002508      0.001319
      3.01109      5.63170      9.96875        -0.001329      0.006147      0.007645
      1.78005      0.64078      8.87226         0.004575      0.005400      0.003117
      5.52328     -0.57724     10.40274        -0.000349     -0.001791     -0.003068
      4.51345      2.49927     11.66792        -0.001101     -0.001200     -0.008584
      4.76134      6.14987      2.08188         0.005164      0.002378     -0.002731
      7.89015      2.07738     10.51333         0.000726     -0.004795     -0.003957
      6.81373      5.21648      4.75851         0.015158      0.000643     -0.013463
      8.96265     -1.55921     11.34409        -0.003322     -0.000348      0.003643
      2.86074      3.24721      0.05359         0.005749     -0.000680      0.007332
      1.25221      5.23830      2.73069        -0.017245      0.004396      0.006500
      0.52881      2.48827     13.46909         0.000627      0.004287      0.004757
      1.87247      8.75729      2.12140        -0.000446      0.000041      0.009024
     -1.33873      7.83677      3.68812         0.004356     -0.008032      0.004689
      0.66991      0.68178      1.49276         0.006201     -0.003431      0.000194
      3.72691     -1.22632      6.42521         0.001564      0.003403      0.002037
      2.23226      1.83969      5.32683        -0.020255     -0.022257     -0.006110
      0.23375      6.07424      5.83391         0.007133     -0.000586      0.006900
      2.60230     -1.29476     11.27090        -0.003969     -0.000602     -0.002576
      0.59972      0.14676      4.48363        -0.008817      0.040578     -0.050854
      3.84262      1.16864      1.40846        -0.002592     -0.006234     -0.002706
      7.60115      1.14156      0.10416         0.000478     -0.003903      0.001190
      7.71846      2.30330      6.38167        -0.008002     -0.023650     -0.006797
     -1.67391      6.04214     10.69196        -0.000603     -0.000097     -0.002386
      4.62541      5.19168      8.31800         0.001772      0.002730      0.005560
      6.32687      0.94948     12.07489        -0.002980      0.003976     -0.005807
      6.42233      4.39444      2.44240        -0.006881     -0.005802     -0.008868
      0.67876      4.22093      0.61209        -0.000429     -0.009497     -0.011403
     -0.45354      8.18679      1.24450         0.002022      0.000882      0.003631
      3.47598      1.03499      7.25892         0.009712      0.006907     -0.004875
      7.77356      3.83127      0.18643         0.005639     -0.005908      0.009286
      5.44704      2.65820      7.73033         0.001878      0.014191     -0.004724
      6.74375      4.19289      9.54576        -0.004862     -0.001853      0.015519
      3.10877      4.25397     13.90466         0.004372      0.001332      0.002985
      5.04519      7.92024      4.79036         0.000576      0.001169      0.002739
 -----------------------------------------------------------------------------------
    total drift:                               -0.014918      0.015970     -0.021089
```

The levels, in eV, are:

```
on the mesh  k = 0.0000 0.5000 0.0000  highest filled 0.6633  lowest empty 2.9930
on the mesh  k = 0.0000 0.5000 0.5000  highest filled 0.6611  lowest empty 2.9111
```

The gap is 2.9111 − 0.6633 = 2.2478 eV.

The table follows the longest of each kind of bond that the unstrained crystal has, which are the contacts within 1.2 times an atom's nearest distance and under 1 Å longer than the sum of the covalent radii, or else under 1.1 times that sum, counting only a cation's distances to anions. Together, the steps are:

| strain (%) | stress (GPa) | energy (meV/atom) | volume (Å³/atom) | space group | gap on the mesh (eV) | longest Ag–Cl (Å) | longest Au–Cl (Å) | longest K–Cl (Å) | longest Sn–Cl (Å) | longest Tl–Cl (Å) |
| --- | --- | --- | --- | --- | --- | --- | --- | --- | --- | --- |
| 0.00 | 0.006 | 0.00 | 29.021 | P1 | 2.325 | 3.028 | 3.271 | 3.482 | 2.624 | 3.450 |
| 4.00 | 0.411 | 1.48 | 29.456 | P1 | 2.402 | 2.985 | 3.266 | 3.669 | 2.644 | 3.558 |
| 8.16 | 0.753 | 5.50 | 30.001 | P1 | 2.426 | 2.895 | 3.326 | 4.178 | 2.661 | 3.741 |
| 12.49 | 0.935 | 10.50 | 30.395 | P1 | 2.332 | 2.888 | 4.064 | 5.678 | 2.633 | 3.814 |
| 16.98 | 1.259 | 18.77 | 30.931 | P1 | 2.248 | 3.039 | 4.197 | 5.823 | 2.622 | 4.171 |

At step 4 the atoms were still moving when the relaxation stopped, with a force of 66 meV/Å, so that row is no relaxed state. In the relaxed steps the other five stresses stay within 0.007 GPa of the unstrained cell's. The first step's rise in stress over its strain is 10.1 GPa, where the elastic tensor, calculated separately, gives 11.8 for a very small one. The work of a step is the mean of stress times volume at its two ends, times its logarithmic strain, summed over the components. Up to step 3 that comes to 11.8 meV per atom, against a rise in energy of 10.5.

The stress was at its highest in the last relaxed step, and the next step did not settle, so that stress, 0.93 GPa at a strain of 12.5%, is only a lower bound on this path's strength. By the last relaxed step a new bond has formed, K–Cl, from 4.69 Å at rest to 3.39, so the structure is rearranging and not only stretching. A contact that was no bond at rest counts as a new one once it comes from beyond 1.25 to within 1.15 times its atom's nearest distance at rest, or from beyond 1.5 to within 1.2, if it is then under 1 Å longer than the sum of the covalent radii.

### The shear on (0 0 1) along [1 0 0]

In Cartesian axes the plane's normal is (0.00, 0.00, 1.00), and the side that it faces slides along (1.00, 0.00, 0.00). Each step adds a strain of 5.3% to the last cell.

Step 1:

```
point 1
DAV:  15    -0.732008635578E+03   -0.14113E-05   -0.10033E-06  3136   0.135E-02
   1 F= -.73200864E+03 E0= -.73200864E+03  d E =-.116164E-19
  in kB      -1.26499     0.00823     1.20549    -0.46247    -1.00926   -12.26363
  largest force 855.1 meV/Å
point 2
DAV:  21    -0.732208988423E+03    0.40072E-06   -0.19616E-06  2776   0.201E-02
   1 F= -.73220899E+03 E0= -.73220899E+03  d E =-.135254E-22
  in kB      -0.33033    -0.61344    -0.04036     0.10428     0.00534    -2.84503
  largest force 112.5 meV/Å
point 3
DAV:  60    -0.732215831096E+03   -0.24204E-06   -0.38256E-06  3000   0.185E-02
   1 F= -.73221583E+03 E0= -.73221583E+03  d E =-.808206E-11
  in kB      -0.79702    -0.81116    -0.84832     0.09637    -0.03731    -2.69292
  largest force 49.4 meV/Å
point 4
DAV:  28    -0.732213220420E+03   -0.18282E-05   -0.73476E-06  3712   0.227E-02
   1 F= -.73221322E+03 E0= -.73221322E+03  d E =-.121187E-10
  in kB      -1.34342    -1.26019    -1.49122    -0.02596    -0.08971    -2.68468
  largest force 57.8 meV/Å
point 5
DAV:  35    -0.732206652245E+03   -0.15175E-05   -0.33475E-06  3192   0.235E-02
   1 F= -.73220665E+03 E0= -.73220665E+03  d E =-.452741E-11
  in kB      -1.13466    -0.98129    -1.15636    -0.11849    -0.08262    -2.54174
  largest force 123.3 meV/Å
point 6
DAV:  31    -0.732215241073E+03    0.10209E-05   -0.74283E-06  3744   0.207E-02
   1 F= -.73221524E+03 E0= -.73221524E+03  d E =-.134164E-10
  in kB      -0.95014    -0.89994    -0.91572    -0.05856    -0.02628    -2.66761
  largest force 29.7 meV/Å
point 7
DAV:  11    -0.732215256035E+03    0.17996E-05   -0.19161E-05  5000   0.514E-02
   1 F= -.73221526E+03 E0= -.73221526E+03  d E =-.187341E-20
  in kB      -0.86554    -0.80514    -0.81890    -0.04721    -0.02018    -2.67494
  largest force 28.1 meV/Å
point 8
DAV:  22    -0.732218047952E+03   -0.21373E-06   -0.34599E-06  3368   0.178E-02
   1 F= -.73221805E+03 E0= -.73221805E+03  d E =-.310425E-26
  in kB      -0.93663    -0.93696    -0.89978     0.06240    -0.02545    -2.68115
  largest force 32.2 meV/Å
point 9
DAV:  24    -0.732216138188E+03   -0.33186E-06   -0.47661E-06  3480   0.209E-02
   1 F= -.73221614E+03 E0= -.73221614E+03  d E =-.931308E-19
  in kB      -0.95962    -0.97128    -0.85327     0.14469    -0.03373    -2.65087
  largest force 30.2 meV/Å
point 10
DAV:  38    -0.732218352438E+03    0.18131E-05   -0.71920E-06  3424   0.253E-02
   1 F= -.73221835E+03 E0= -.73221835E+03  d E =-.170826E-12
  in kB      -1.05299    -0.96494    -0.96186     0.13212    -0.01788    -2.60848
  largest force 75.5 meV/Å
point 11
DAV:  29    -0.732207478537E+03   -0.25506E-06   -0.21988E-06  2688   0.170E-02
   1 F= -.73220748E+03 E0= -.73220748E+03  d E =-.471512-121
  in kB      -0.26178     0.28069    -0.10419    -0.06820     0.11803    -2.44765
  largest force 71.9 meV/Å
point 12
DAV:  38    -0.732189997098E+03    0.75432E-06   -0.36326E-06  2912   0.204E-02
   1 F= -.73219000E+03 E0= -.73219000E+03  d E =-.167893-115
  in kB      -1.65826    -1.30826    -1.71859    -0.05526     0.04765    -2.40337
  largest force 140.7 meV/Å
point 13
DAV:  25    -0.732212627699E+03    0.76527E-06   -0.16907E-06  2680   0.170E-02
   1 F= -.73221263E+03 E0= -.73221263E+03  d E =-.107347-120
  in kB      -1.25720    -1.13653    -1.24623    -0.00958    -0.05879    -2.51088
  largest force 46.5 meV/Å
point 14
DAV:  32    -0.732215165207E+03    0.12922E-05   -0.82378E-06  3880   0.218E-02
   1 F= -.73221517E+03 E0= -.73221517E+03  d E =-.654768-124
  in kB      -1.76877    -1.93436    -1.77406     0.04101    -0.13047    -2.55060
  largest force 60.6 meV/Å
point 15
DAV:  23    -0.732215528655E+03   -0.54915E-06   -0.90639E-06  3552   0.238E-02
   1 F= -.73221553E+03 E0= -.73221553E+03  d E =-.799504-121
  in kB      -1.34901    -1.28806    -1.34019     0.01448    -0.03514    -2.52530
  largest force 37.1 meV/Å
point 16
DAV:  25    -0.732217502439E+03    0.88444E-06   -0.12700E-06  2440   0.159E-02
   1 F= -.73221750E+03 E0= -.73221750E+03  d E =-.507820-122
  in kB      -0.70609    -0.70197    -0.68272     0.00258     0.01540    -2.51091
  largest force 38.6 meV/Å
point 17
DAV:  24    -0.732217845524E+03    0.25672E-06   -0.16238E-06  2608   0.177E-02
   1 F= -.73221785E+03 E0= -.73221785E+03  d E =-.804163E-11
  in kB      -0.50058    -0.49887    -0.44612     0.01161    -0.02415    -2.54156
  largest force 241.4 meV/Å
point 18
DAV:  27    -0.732213773073E+03   -0.19070E-05   -0.96539E-06  3984   0.251E-02
   1 F= -.73221377E+03 E0= -.73221377E+03  d E =-.507163E-12
  in kB      -1.01623    -1.12760    -0.93320     0.06926    -0.10471    -2.60672
  largest force 56.9 meV/Å
point 19
DAV:  15    -0.732213770706E+03   -0.15274E-05   -0.95386E-07  3112   0.128E-02
   1 F= -.73221377E+03 E0= -.73221377E+03  d E =-.134529E-30
  in kB      -0.91473    -1.01964    -0.82451     0.06878    -0.10543    -2.61237
  largest force 56.9 meV/Å
point 20
DAV:  34    -0.732218901579E+03    0.21072E-05   -0.12247E-05  3768   0.263E-02
   1 F= -.73221890E+03 E0= -.73221890E+03  d E =-.120165E-11
  in kB      -0.95153    -0.80913    -0.76364     0.01021     0.01602    -2.54768
  largest force 26.2 meV/Å
```

The last point's cell, positions and forces are:

```
  volume of cell :     1307.06
      direct lattice vectors                 reciprocal lattice vectors
    10.224493131 -0.032433024 -0.013421159     0.097865621  0.017958182  0.003273117
    -1.913083513 10.418047381  0.041525672     0.000341786  0.095936268  0.028543243
     0.259549260 -3.649695048 12.263827491     0.000105944 -0.000305190  0.081447546

 POSITION                                       TOTAL-FORCE (eV/Angst)
 -----------------------------------------------------------------------------------
      5.90363     -2.60326     11.44988         0.007829     -0.002521     -0.002203
      6.83294      5.74379     11.41553         0.005260      0.002551      0.004842
      6.98882     -0.17892      2.23089        -0.005853     -0.001278     -0.001098
      5.29656      3.02886      2.94667         0.007506     -0.001113     -0.001897
      9.30694      2.48579      3.78919        -0.002178     -0.007100      0.007649
      9.57082     -0.11900      6.22245        -0.006730      0.006048      0.007554
      0.32274      3.38826      6.97416         0.003552      0.004331     -0.002625
     -0.12213      7.48335      7.03698         0.009299      0.000529     -0.002341
      0.39047      6.34988     10.42453        -0.003067      0.008854      0.005412
      3.70670      5.38924      5.26598         0.003754     -0.002347      0.001578
      5.36736      7.35351      7.59709        -0.002601      0.001179     -0.002666
      3.11191      4.96521      8.83240        -0.003994      0.004313     -0.005843
      2.71834      0.49543      7.78805         0.001924      0.013263     -0.008840
      6.76361     -0.04205      8.47205        -0.000135      0.003669      0.001020
      5.13018      2.18843     10.44177        -0.001769      0.003857     -0.008047
      5.66509      6.49002      1.83340        -0.003729     -0.008281      0.000099
      8.62115      2.76530      9.81477         0.000388     -0.001735      0.008188
      7.40475      5.25756      4.79364         0.000159     -0.003960     -0.003294
     10.00153     -1.68169      9.64907        -0.001573      0.000137     -0.007492
      2.94597     -0.68676     11.79519        -0.004158      0.002453     -0.007663
      1.92063      5.45759      1.98331        -0.000089     -0.007264     -0.001945
      1.63737      2.55667     10.86269        -0.003686     -0.002155     -0.000041
      1.51170      9.40192      1.71465        -0.007126     -0.004926      0.001001
     -1.25081      7.85273      3.25253        -0.006355     -0.016276     -0.006403
      0.41158      0.47420      1.38242        -0.000736      0.000068      0.011519
      4.67621     -1.21379      5.33822        -0.000102     -0.002491      0.006804
      2.58347      1.62777      4.29725         0.014558     -0.009157     -0.006566
      0.51889      5.52761      4.71190        -0.001619     -0.001569     -0.002108
      4.33854     -2.13736      8.73281        -0.000229      0.001845      0.001522
      0.77110     -0.15604      4.06768         0.018740      0.002224     -0.011235
      3.96729      1.47539      1.30889        -0.019841      0.004148      0.016672
      7.96351      1.05435      0.34414         0.000717     -0.000159      0.004099
      8.64195      2.15086      6.11709         0.002851      0.006856     -0.002948
     -1.49132      6.62870      8.86940        -0.000204     -0.005833     -0.006969
      4.93565      4.99605      7.30528         0.004493     -0.000766     -0.003391
      7.17881      0.94937     10.64972        -0.005155      0.001195      0.001804
      7.10373      4.58991      2.42182         0.002665      0.004720      0.002640
      0.82085      4.42036      0.08685         0.003284     -0.000322     -0.000002
     -0.70308      8.56244      0.75924        -0.001665      0.004107     -0.001518
      4.20022      1.05104      6.02333        -0.004693     -0.000734     -0.003049
      8.52509      3.70464      0.35300         0.003298      0.004207     -0.000894
      6.09784      2.64425      6.74579         0.004673     -0.004604      0.008245
      7.40432      4.45848      8.21128        -0.005317      0.003198      0.009010
      3.92864      4.47539     12.12419        -0.000755      0.000688      0.001210
      5.81926      8.13656      4.50626        -0.001593      0.000151      0.000212
 -----------------------------------------------------------------------------------
    total drift:                               -0.022114     -0.003973     -0.008416
```

The levels, in eV, are:

```
on the mesh  k = 0.5000 0.0000 0.5000  highest filled 1.2050  lowest empty 3.6794
on the mesh  k = 0.0000 0.5000 0.0000  highest filled 1.0849  lowest empty 3.5303
```

The gap is 3.5303 − 1.2050 = 2.3253 eV.

Step 2:

```
point 1
DAV:  13    -0.731837291285E+03   -0.15456E-05   -0.21433E-06  3280   0.200E-02
   1 F= -.73183729E+03 E0= -.73183729E+03  d E =-.266013E-33
  in kB      -1.50429     0.07200     1.40501    -0.63344    -0.93591   -14.96225
  largest force 848.5 meV/Å
point 2
DAV:  22    -0.732047470721E+03   -0.85075E-06   -0.11426E-05  4200   0.314E-02
   1 F= -.73204747E+03 E0= -.73204747E+03  d E =-.213330E-16
  in kB      -0.35095    -0.76872     0.03967     0.09761    -0.05570    -4.80645
  largest force 101.8 meV/Å
point 3
DAV:  36    -0.732050050961E+03    0.52474E-06   -0.31015E-06  2536   0.188E-02
   1 F= -.73205005E+03 E0= -.73205005E+03  d E =-.699447-114
  in kB      -0.66786    -0.85505    -0.87955     0.09070     0.09126    -5.36294
  largest force 63.6 meV/Å
point 4
DAV:  54    -0.732059013147E+03    0.10712E-05   -0.59363E-06  3480   0.244E-02
   1 F= -.73205901E+03 E0= -.73205901E+03  d E =-.137077-112
  in kB      -0.70321    -0.58367    -0.75437    -0.00038    -0.02887    -5.28375
  largest force 32.2 meV/Å
point 5
DAV:  14    -0.732059033904E+03   -0.37855E-06   -0.14674E-05  4952   0.213E-02
   1 F= -.73205903E+03 E0= -.73205903E+03  d E =-.530043E-28
  in kB      -1.08350    -0.93740    -1.12368     0.01382    -0.01846    -5.28509
  largest force 25.5 meV/Å
point 6
DAV:  30    -0.732063862266E+03    0.54237E-06   -0.10252E-05  4368   0.250E-02
   1 F= -.73206386E+03 E0= -.73206386E+03  d E =-.221713E-17
  in kB      -1.31657    -1.29585    -1.26588     0.04067    -0.05294    -4.71896
  largest force 164.0 meV/Å
point 7
DAV:  21    -0.732060852829E+03    0.69671E-06   -0.11880E-05  4656   0.266E-02
   1 F= -.73206085E+03 E0= -.73206085E+03  d E =-.129881E-16
  in kB      -0.97339    -1.00157    -0.97377     0.00902    -0.03354    -4.91056
  largest force 136.1 meV/Å
point 8
DAV:  22    -0.732057399796E+03    0.66240E-06   -0.17678E-06  2568   0.183E-02
   1 F= -.73205740E+03 E0= -.73205740E+03  d E =-.126252E-15
  in kB       0.23108    -0.18769     0.53346     0.06870    -0.03752    -4.08010
  largest force 92.9 meV/Å
point 9
DAV:  17    -0.732060903589E+03   -0.35004E-06   -0.25023E-06  2912   0.195E-02
   1 F= -.73206090E+03 E0= -.73206090E+03  d E =-.134251E-15
  in kB      -0.48419    -0.57843    -0.39201     0.02749    -0.03096    -4.77477
  largest force 27.3 meV/Å
point 10
DAV:  11    -0.732061485148E+03    0.50712E-06   -0.40683E-06  3296   0.262E-02
   1 F= -.73206149E+03 E0= -.73206149E+03  d E =-.258761E-15
  in kB      -0.70127    -0.75531    -0.60893     0.04360    -0.04317    -4.69988
  largest force 38.6 meV/Å
point 11
DAV:  15    -0.732061970423E+03   -0.55874E-06   -0.10450E-05  4000   0.295E-02
   1 F= -.73206197E+03 E0= -.73206197E+03  d E =-.142050E-15
  in kB      -0.98515    -0.92696    -0.89613     0.02300    -0.02470    -4.69678
  largest force 21.3 meV/Å
point 12
DAV:  15    -0.732062599105E+03   -0.20990E-05   -0.43225E-06  3160   0.187E-02
   1 F= -.73206260E+03 E0= -.73206260E+03  d E =-.561513E-15
  in kB      -1.22998    -1.13260    -1.15851     0.00384     0.01281    -4.68145
  largest force 90.1 meV/Å
point 13
DAV:  17    -0.732062616651E+03   -0.16146E-05   -0.13219E-06  2560   0.173E-02
   1 F= -.73206262E+03 E0= -.73206262E+03  d E =-.116328E-13
  in kB      -1.03572    -1.03409    -0.97815     0.01842    -0.01283    -4.72295
  largest force 221.9 meV/Å
point 14
DAV:  11    -0.732062478435E+03    0.33380E-06   -0.69899E-06  3544   0.292E-02
   1 F= -.73206248E+03 E0= -.73206248E+03  d E =-.259910E-12
  in kB      -0.74535    -0.78556    -0.75807     0.00273    -0.00849    -4.72701
  largest force 28.2 meV/Å
point 15
DAV:  12    -0.732063193788E+03    0.18912E-05   -0.13744E-06  2920   0.160E-02
   1 F= -.73206319E+03 E0= -.73206319E+03  d E =-.625203E-12
  in kB      -0.93373    -0.91647    -0.94692     0.00683    -0.00484    -4.70876
  largest force 22.2 meV/Å
point 16
DAV:  16    -0.732063543701E+03    0.18987E-05   -0.16058E-05  4720   0.337E-02
   1 F= -.73206354E+03 E0= -.73206354E+03  d E =-.485102E-11
  in kB      -1.12860    -0.92085    -0.97289     0.04248    -0.03286    -4.62910
  largest force 28.4 meV/Å
point 17
DAV:  16    -0.732063734897E+03   -0.98109E-06   -0.24865E-06  2824   0.232E-02
   1 F= -.73206373E+03 E0= -.73206373E+03  d E =-.418012-124
  in kB      -0.96620    -0.89736    -0.90277     0.02301    -0.00940    -4.66563
  largest force 22.6 meV/Å
point 18
DAV:  21    -0.732064168075E+03   -0.31862E-06   -0.21201E-06  2440   0.173E-02
   1 F= -.73206417E+03 E0= -.73206417E+03  d E =-.193084-120
  in kB      -0.95695    -0.85429    -0.88073     0.02458    -0.01093    -4.61827
  largest force 25.2 meV/Å
point 19
DAV:  21    -0.732064667925E+03   -0.29780E-06   -0.23983E-06  2416   0.184E-02
   1 F= -.73206467E+03 E0= -.73206467E+03  d E =-.271670-117
  in kB      -0.89718    -0.80839    -0.79737     0.03205    -0.03181    -4.52933
  largest force 21.7 meV/Å
```

The last point's cell, positions and forces are:

```
  volume of cell :     1312.63
      direct lattice vectors                 reciprocal lattice vectors
    10.232998845 -0.053325235 -0.013483006     0.097815269  0.018190316 -0.001962910
    -1.934836446 10.410402614  0.057039451     0.000537522  0.096002804  0.028264205
     0.922224582 -3.630364533 12.313435301     0.000104616 -0.000424795  0.081079027

 POSITION                                       TOTAL-FORCE (eV/Angst)
 -----------------------------------------------------------------------------------
      6.59536     -2.57342     11.43819         0.006263      0.001720     -0.005944
      7.45321      5.71416     11.52445        -0.006739      0.001891      0.001094
      6.90242     -0.14617      2.24685        -0.002286      0.006444     -0.005491
      5.33746      3.13726      2.93285        -0.000781      0.008796     -0.001080
      9.57569      2.55208      3.80265         0.000041      0.008119      0.003928
      9.97799     -0.09784      6.21703         0.004049      0.003726     -0.006735
      0.70320      3.42310      6.96568        -0.005574     -0.001649      0.004109
      0.29969      7.47905      7.06901        -0.006330      0.003038     -0.004485
      0.81103      6.34018     10.42813        -0.004183      0.001252     -0.000630
      3.94628      5.37454      5.42338         0.003350      0.001632      0.006720
      5.81517      7.35272      7.57529        -0.004248     -0.003347     -0.000811
      3.62882      5.00527      9.01567         0.000333     -0.000126     -0.000711
      3.14542      0.49880      7.89910         0.004597      0.001832     -0.000350
      7.26524     -0.02656      8.52156         0.000132      0.005828     -0.001399
      5.69971      2.03327     10.69190        -0.002691     -0.006347      0.007319
      5.83020      6.59135      1.88197         0.004374      0.005195      0.000136
      9.12518      2.79005      9.86011        -0.006542      0.001925      0.005900
      7.55517      5.24643      4.81309        -0.003978      0.000549     -0.000642
     10.45370     -1.70369      9.65421         0.000431      0.004752     -0.000750
      3.52272     -0.79133     11.76877        -0.012609     -0.001191     -0.009059
      2.08938      5.33761      1.93303         0.004145     -0.005626     -0.002010
      2.22511      2.57476     10.93876        -0.003855     -0.000835      0.002297
      1.46388      9.49497      1.57052        -0.006144      0.007205     -0.012556
     -1.03369      7.75537      3.25062         0.008489     -0.008689     -0.008234
      0.31975      0.39067      1.47765        -0.007846     -0.008629     -0.000548
      5.02058     -1.21995      5.39129        -0.001780     -0.000541      0.000909
      2.85690      1.56876      4.40045         0.004212     -0.002751      0.006821
      0.77591      5.53944      4.69770         0.003098     -0.001911     -0.006502
      4.81726     -2.13223      8.78696         0.002776      0.001092      0.000522
      1.09930     -0.23248      4.01189         0.015086     -0.004479      0.014897
      4.11086      1.57841      1.26746         0.001077     -0.012928      0.005667
      7.95215      1.03476      0.36233        -0.006790     -0.001968      0.002237
      9.01651      2.15910      6.14417         0.007031      0.003063      0.000030
      9.14942      6.56341      8.87022         0.002772     -0.005213      0.004765
      5.33571      4.99444      7.35758         0.001945     -0.000014     -0.004470
      7.80959      0.88447     10.70655         0.000935     -0.010755      0.001615
      7.20637      4.63674      2.43649         0.000529      0.000641      0.002772
      0.83018      4.37823      0.09384         0.003458     -0.002061      0.009781
     -0.75219      8.54327      0.70877         0.004425      0.003942      0.004563
      4.54833      1.04978      6.06899        -0.006562     -0.000002     -0.008512
      8.53733      3.67764      0.34866         0.001313      0.001089     -0.000814
      6.46652      2.62432      6.79529         0.003515      0.001056     -0.001326
      7.80489      4.42024      8.25606         0.002063     -0.000929     -0.001051
      4.58362      4.43071     12.24090        -0.002165      0.000954     -0.000310
      6.12070      8.23860      4.51543         0.000665      0.004250     -0.001658
 -----------------------------------------------------------------------------------
    total drift:                               -0.018660      0.001211      0.011610
```

The levels, in eV, are:

```
on the mesh  k = 0.0000 0.0000 0.5000  highest filled 1.1790  lowest empty 3.5614
on the mesh  k = 0.0000 0.5000 0.0000  highest filled 1.0655  lowest empty 3.5032
```

The gap is 3.5032 − 1.1790 = 2.3242 eV.

Step 3:

```
point 1
DAV:  13    -0.731593738036E+03   -0.57530E-06   -0.26664E-06  3328   0.231E-02
   1 F= -.73159374E+03 E0= -.73159374E+03  d E =-.130997E-20
  in kB      -1.76081     0.04666     1.23157    -0.73884    -0.91348   -16.95286
  largest force 842.9 meV/Å
point 2
DAV:  26    -0.731820086466E+03    0.11378E-05   -0.15041E-05  4856   0.381E-02
   1 F= -.73182009E+03 E0= -.73182009E+03  d E =-.100836-117
  in kB      -0.15575    -0.69011     0.31256     0.20817     0.04542    -7.17808
  largest force 81.9 meV/Å
point 3
DAV:  59    -0.731853369765E+03    0.63172E-06   -0.16956E-06  2432   0.173E-02
   1 F= -.73185337E+03 E0= -.73185337E+03  d E =-.221834E-95
  in kB      -1.19426    -1.22993    -1.38811     0.15779    -0.01313    -5.76792
  largest force 159.6 meV/Å
point 4
DAV:  41    -0.731856695704E+03   -0.65253E-06   -0.14296E-06  2520   0.174E-02
   1 F= -.73185670E+03 E0= -.73185670E+03  d E =-.182111-101
  in kB      -2.39501    -2.12872    -2.87127    -0.03534    -0.20667    -5.12895
  largest force 178.8 meV/Å
point 5
DAV:  37    -0.731881644480E+03   -0.13805E-06   -0.62299E-06  3360   0.225E-02
   1 F= -.73188164E+03 E0= -.73188164E+03  d E =-.287094E-95
  in kB      -1.59977    -1.19936    -1.87051     0.21894    -0.20252    -5.16808
  largest force 86.8 meV/Å
point 6
DAV:  31    -0.731903842323E+03    0.52072E-06   -0.68266E-06  3240   0.168E-02
   1 F= -.73190384E+03 E0= -.73190384E+03  d E =-.218456-101
  in kB      -0.94973    -0.87377    -0.77227     0.18608    -0.06846    -4.61951
  largest force 105.0 meV/Å
point 7
DAV:  63    -0.731920980664E+03   -0.22318E-05   -0.72741E-06  3664   0.217E-02
   1 F= -.73192098E+03 E0= -.73192098E+03  d E =-.830357-103
  in kB      -0.64928    -0.94457    -0.46543     0.14494    -0.04575    -4.24802
  largest force 92.8 meV/Å
point 8
DAV:  23    -0.731920980435E+03    0.14915E-05   -0.21233E-06  2920   0.159E-02
   1 F= -.73192098E+03 E0= -.73192098E+03  d E =-.411750E-14
  in kB      -0.75046    -1.04071    -0.55923     0.14633    -0.04119    -4.24766
  largest force 95.4 meV/Å
point 9
DAV:  28    -0.731933180544E+03   -0.86882E-06   -0.15122E-05  4208   0.233E-02
   1 F= -.73193318E+03 E0= -.73193318E+03  d E =-.319810E-95
  in kB      -1.03401    -0.88550    -0.91426     0.09017    -0.06681    -4.21177
  largest force 24.2 meV/Å
point 10
DAV:  25    -0.731938700245E+03    0.18917E-05   -0.85893E-06  3912   0.230E-02
   1 F= -.73193870E+03 E0= -.73193870E+03  d E =-.941527E-88
  in kB      -0.80097    -0.61679    -0.67875    -0.06111    -0.00297    -4.20369
  largest force 171.1 meV/Å
point 11
DAV:  19    -0.731935928593E+03    0.97912E-06   -0.38624E-06  3536   0.244E-02
   1 F= -.73193593E+03 E0= -.73193593E+03  d E =-.149456E-87
  in kB      -0.96905    -0.82826    -0.90147     0.00826    -0.00683    -4.19819
  largest force 70.7 meV/Å
point 12
DAV:  26    -0.731937919102E+03   -0.63919E-06   -0.80885E-06  3792   0.262E-02
   1 F= -.73193792E+03 E0= -.73193792E+03  d E =-.667294E-81
  in kB      -0.90898    -0.82127    -0.87352    -0.05971     0.03557    -4.17262
  largest force 23.6 meV/Å
point 13
DAV:  25    -0.731939325964E+03   -0.13766E-05   -0.13253E-05  4968   0.312E-02
   1 F= -.73193933E+03 E0= -.73193933E+03  d E =-.742537E-79
  in kB      -0.88830    -0.87281    -0.86791     0.00594     0.00014    -4.08091
  largest force 33.1 meV/Å
point 14
DAV:  32    -0.731939465222E+03   -0.17446E-05   -0.19812E-05  5184   0.380E-02
   1 F= -.73193947E+03 E0= -.73193947E+03  d E =-.463125E-80
  in kB      -1.10411    -1.14826    -1.05138     0.07190    -0.03221    -3.94916
  largest force 45.1 meV/Å
point 15
DAV:  29    -0.731939999178E+03    0.10810E-05   -0.11372E-05  4408   0.231E-02
   1 F= -.73194000E+03 E0= -.73194000E+03  d E =-.721537E-79
  in kB      -0.77217    -0.72840    -0.68247     0.01747    -0.00913    -4.03732
  largest force 24.6 meV/Å
point 16
DAV:  35    -0.731940622543E+03    0.13557E-05   -0.15259E-06  2464   0.153E-02
   1 F= -.73194062E+03 E0= -.73194062E+03  d E =-.180443E-76
  in kB      -1.14634    -1.07766    -1.05002     0.02236    -0.01543    -4.02796
  largest force 50.8 meV/Å
point 17
DAV:  30    -0.731940208931E+03   -0.14123E-05   -0.95952E-06  4192   0.251E-02
   1 F= -.73194021E+03 E0= -.73194021E+03  d E =-.248816E-78
  in kB      -0.86999    -0.77152    -0.75834     0.01969    -0.01012    -4.04163
  largest force 11.4 meV/Å
point 18
DAV:  15    -0.731940227748E+03    0.18458E-05   -0.16382E-06  3136   0.163E-02
   1 F= -.73194023E+03 E0= -.73194023E+03  d E =-.427169E-30
  in kB      -0.91914    -0.82561    -0.81608     0.02272    -0.00952    -4.04623
  largest force 19.5 meV/Å
```

The last point's cell, positions and forces are:

```
  volume of cell :     1311.81
      direct lattice vectors                 reciprocal lattice vectors
    10.339254600 -0.017055300 -0.013470100     0.096738954  0.017907809 -0.007182768
    -1.916381600 10.364603200  0.030431600     0.000196458  0.096434302  0.028694136
     1.582716500 -3.643224300 12.233191200     0.000106032 -0.000220174  0.081665530

 POSITION                                       TOTAL-FORCE (eV/Angst)
 -----------------------------------------------------------------------------------
      7.37459     -2.31257     11.29357         0.001596     -0.002466     -0.003703
      8.06598      5.71872     11.42152        -0.000742     -0.000417      0.000859
      6.70061     -0.01342      2.23111         0.001660     -0.002563      0.000389
      5.37740      3.44129      2.86627         0.000323      0.000813      0.004552
     10.06831      2.77098      3.74143        -0.002390     -0.000314      0.000575
     10.57770     -0.00295      6.09838         0.000058     -0.000827      0.000399
      1.09132      3.41507      6.97845        -0.000099      0.001051      0.001268
      0.63663      7.50536      6.84370        -0.000460      0.002665     -0.000785
      1.23788      6.22551     10.12586         0.001553      0.001228     -0.001903
      4.20188      5.30913      5.61484         0.000179      0.002235      0.000250
      6.33654      7.36432      7.40903        -0.001806     -0.000764      0.000434
      4.37667      5.06252      9.20112        -0.001627     -0.000788      0.000076
      3.67154      0.54556      7.84288         0.000264      0.000241     -0.000943
      7.71534      0.09526      8.41965        -0.000631     -0.001259     -0.000130
      6.38063      1.48701     11.28154        -0.001344      0.000412      0.001808
      6.23705      6.89716      1.85799        -0.002173      0.000422      0.001914
      9.51641      2.83194      9.90891         0.000378      0.001667      0.000239
      7.77198      5.37212      4.73606        -0.001759      0.001786     -0.000591
     10.97473     -1.66818      9.51833         0.000296      0.000827     -0.000039
      3.95151     -1.06369     11.61332        -0.002781      0.000227     -0.003139
      2.37877      5.14834      1.82300         0.002162     -0.002001     -0.000358
      2.85878      2.51165     10.86687         0.000235      0.001163      0.001065
      1.34925      9.70259      1.10592         0.000315      0.004608     -0.003349
     -0.49010      7.45236      3.05516         0.001793     -0.001574     -0.002624
     10.31661     -0.00823      1.85917        -0.001273      0.000235      0.000308
      5.46020     -1.26825      5.37832        -0.000266     -0.000924     -0.000161
      3.24760      1.41480      4.31864        -0.001908     -0.003654      0.000693
      1.24738      5.43455      4.64413         0.003323      0.002498      0.000957
      5.30399     -2.13672      8.70559        -0.000719     -0.000346     -0.002448
      1.77030     -0.61720      4.01046         0.012379     -0.012390      0.008498
      4.25002      1.87057      1.16094        -0.001321      0.001832     -0.001829
      7.99655      1.06073      0.43290        -0.002916      0.001437     -0.000042
      9.54051      2.21732      6.05049         0.000763      0.001484      0.000249
      9.64717      6.56071      8.65720        -0.001111      0.000498     -0.001529
      5.86040      4.99543      7.32496         0.002479      0.000707     -0.001358
      8.54782      0.64609     10.64895        -0.002974      0.001410     -0.002524
      7.36260      4.78462      2.38681        -0.001056      0.000411      0.001988
      0.85893      4.32801      0.12282         0.001776     -0.000753     -0.000658
     -0.82973      8.46787      0.58790        -0.002705     -0.001112     -0.000232
      5.01955      1.04455      5.95542         0.000852      0.000346      0.000931
      8.69428      3.67135      0.40466         0.002554      0.002316     -0.000997
      6.95832      2.61699      6.67296        -0.002809     -0.001762      0.001819
      8.32915      4.37069      8.16794        -0.000602      0.001945      0.002717
      3.69698      7.88426      0.02061         0.001089     -0.000235     -0.001773
      6.61173      8.56150      4.39829        -0.000555     -0.000317     -0.000872
 -----------------------------------------------------------------------------------
    total drift:                               -0.010704     -0.000169      0.014663
```

The levels, in eV, are:

```
on the mesh  k = 0.0000 0.0000 0.5000  highest filled 1.2845  lowest empty 3.5248
```

The gap is 3.5248 − 1.2845 = 2.2403 eV.

The table follows the longest of each kind of bond that the unstrained crystal has, which are the contacts within 1.2 times an atom's nearest distance and under 1 Å longer than the sum of the covalent radii, or else under 1.1 times that sum, counting only a cation's distances to anions. Together, the steps are:

| strain (%) | stress (GPa) | energy (meV/atom) | volume (Å³/atom) | space group | gap on the mesh (eV) | longest Ag–Cl (Å) | longest Au–Cl (Å) | longest K–Cl (Å) | longest Sn–Cl (Å) | longest Tl–Cl (Å) |
| --- | --- | --- | --- | --- | --- | --- | --- | --- | --- | --- |
| 0.00 | 0.001 | 0.00 | 29.021 | P1 | 2.325 | 3.028 | 3.271 | 3.482 | 2.624 | 3.450 |
| 5.34 | 0.255 | 1.27 | 29.046 | P1 | 2.325 | 3.174 | 3.262 | 3.534 | 2.650 | 3.548 |
| 10.69 | 0.453 | 4.69 | 29.169 | P1 | 2.324 | 3.343 | 3.263 | 3.522 | 2.676 | 3.709 |
| 16.23 | 0.405 | 7.46 | 29.151 | P1 | 2.240 | 3.978 | 3.160 | 3.816 | 2.690 | 4.227 |

In the relaxed steps the other five stresses stay within 0.007 GPa of the unstrained cell's. The first step's rise in stress over its strain is 4.8 GPa, where the elastic tensor, calculated separately, gives 5.1 for a very small one. The work of a step is the mean of stress times volume at its two ends, times its logarithmic strain, summed over the components. Up to step 2 that comes to 4.7 meV per atom, against a rise in energy of 4.7.

The highest stress is 0.45 GPa, at step 2, so the peak lies at a strain between 5.3 and 16.2%. If the curve bends downwards, no step rises by more than the one before it, so the peak is at most 2 × 0.453 − 0.255 = 0.65 GPa. The strength is then 0.45 to 0.65 GPa. At step 3 the bond that has stretched most in proportion, which need not be the longest, is Ag–Cl, from 3.03 Å at rest to 3.98.

### All the loads

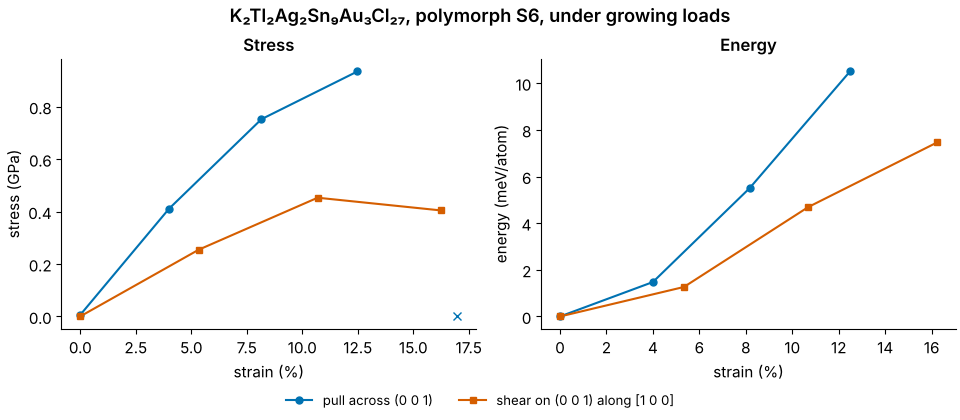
The stress (left) and the energy (right) of polymorph S6 along each load, with the other strains and the atoms relaxed at every step. A curve's peak, which lies near its highest point, is its ideal strength. A curve that ends without a peak gives only a lower bound on its strength. A cross at zero stress marks the strain of a further step, which isn't drawn since its atoms didn't settle.

In the pull across (0 0 1), step 3 stopped short of the limits, with a force of 27 meV/Å. In the pull across (0 0 1), the atoms were still moving when the last step stopped, with a force of 66 meV/Å. By then one K–Cl contact had come from 4.69 Å at rest to a bond's 3.35, so the structure may have been changing into another. In the shear on (0 0 1) along [1 0 0], step 1 stopped short of the limits, with a force of 26 meV/Å. In the shear on (0 0 1) along [1 0 0], step 2 stopped short of the limits, with a force of 22 meV/Å. These strengths are for a perfect crystal at 0 K, with its symmetry kept, and along these loads alone. The weakest direction may be another, and vibrations and flaws would lower them all. Their ranges come from the steps' size alone, and leave out the k-mesh and the functional's error.
